# Simulated properties of Cs3ReS3F, polymorph S6

The nominal charges in Cs3ReS3F are Cs +1, Re +4, S -2 and F -1. A structure search gave the polymorphs and their orderings their names. “The learned potential” is the interatomic potential of that search. Our DFT code, like VASP, is a plane-wave DFT code. r²SCAN+EpsX is a hybrid whose share of exact exchange is set by the crystal's calculated ε∞. These logs supplement a report on the compound, whose other calculations supply the inputs that aren't derived here.

S6, an ordered state, as relaxed in r²SCAN+rVV10 with no U, in fractional coordinates:
Cm; a 15.689, b 7.892, c 16.183, α 90.0, β 106.0, γ 90.0
Cs 2a 0.226 0.000 0.398
Cs 2a 0.103 0.000 0.129
Cs 2a 0.231 0.500 0.400
Cs 2a 0.157 0.500 0.124
Cs 2a 0.467 0.500 0.407
Cs 2a 0.481 0.000 0.438
Cs 2a 0.479 0.000 0.903
Cs 2a 0.358 0.500 0.627
Cs 2a 0.468 0.500 0.899
Cs 2a 0.393 0.000 0.628
Cs 2a 0.219 0.000 0.938
Cs 2a 0.212 0.500 0.900
Re 4b 0.418 0.148 0.189
Re 4b 0.165 0.148 0.689
S 4b 0.400 0.230 0.055
S 4b 0.312 0.216 0.247
S 4b 0.050 0.283 0.273
S 4b 0.149 0.222 0.555
S 4b 0.058 0.782 0.746
S 4b 0.296 0.219 0.773
F 4b 0.362 0.251 0.486
F 4b 0.109 0.750 0.985
Cs has 6 or 8 S/F at 2.86–4.07 Å; Re has 3 S at 2.19–2.20 Å; Re–Re contacts of 2.34 Å.
By those neighbours, the Cs polyhedra share corners, edges and faces with one another and form a three-dimensional network; no two Re share an anion. All the bonds between cations and anions together form a three-dimensional network.

A calculation below may use another cell or other axes, or relax the structure again.

## Magnetism of Cs3ReS3F, polymorph S6

These runs look for the magnetic ground state. They fix a Hubbard U, try several fillings of the open shells, and go on to compare spin orders where there are any to compare.

Starting structure, polymorph S6, as r²SCAN+rVV10 relaxed it
atoms  volume (Å³ an atom)
32     30.098

Our DFT code, linear response in r²SCAN+U, polymorph S6, in a first state, with U in = Re 4.0 eV, cell repeated 1×1×1
Crystal: 32 atoms, lattice volume = 963.148 Å³
Re (atom 28 and its equivalents): n₀ = 5.7285, χ₀ = -0.8150 eV⁻¹, χ = -0.2292 eV⁻¹, U = 3.083 eV
Re (atom 29 and its equivalents): n₀ = 5.7285, χ₀ = -0.8150 eV⁻¹, χ = -0.2292 eV⁻¹, U = 3.083 eV
Re (atom 30 and its equivalents): n₀ = 5.7290, χ₀ = -0.8137 eV⁻¹, χ = -0.2290 eV⁻¹, U = 3.086 eV
Re (atom 31 and its equivalents): n₀ = 5.7290, χ₀ = -0.8137 eV⁻¹, χ = -0.2290 eV⁻¹, U = 3.086 eV

Our DFT code, linear response in r²SCAN+U, polymorph S6, in the lowest state of the search below, with U in = Re 3.08 eV, cell repeated 1×1×1
Crystal: 32 atoms, lattice volume = 963.148 Å³
Re (atom 28 and its equivalents): n₀ = 5.7191, χ₀ = -0.8197 eV⁻¹, χ = -0.2296 eV⁻¹, U = 3.077 eV
Re (atom 29 and its equivalents): n₀ = 5.7191, χ₀ = -0.8197 eV⁻¹, χ = -0.2296 eV⁻¹, U = 3.077 eV
Re (atom 30 and its equivalents): n₀ = 5.7196, χ₀ = -0.8184 eV⁻¹, χ = -0.2294 eV⁻¹, U = 3.080 eV
Re (atom 31 and its equivalents): n₀ = 5.7196, χ₀ = -0.8184 eV⁻¹, χ = -0.2294 eV⁻¹, U = 3.081 eV

U by element, polymorph S6. The U used comes from the state before the last search, as the mean over that element's sites, and the last column is how far it moves when recalculated in that search's lowest state
element  U used (eV)  from             change (eV)
Re       3.08         linear response  0.0

Occupation-matrix control in r²SCAN+U, polymorph S6, Re with 3 electrons: 12 of 12 starts converged, and the lowest 12 end within 1 meV an ion of each other
above lowest (eV an ion)  gap (eV)  moments (μB)
0.0000                    1.43      Re |m| 0.00 to 0.00

Our DFT code, U-ramping in r²SCAN+U, polymorph S6 (some columns)
ramp step   1: up U = 0.0000 eV  F+E_penalty+E_count = -125899.24555427 eV  (n_scf = 19, accepted)
ramp step   2: up U = 0.2500 eV  F+E_penalty+E_count = -125898.04029581 eV  (n_scf = 9, accepted)
ramp step   3: up U = 0.5000 eV  F+E_penalty+E_count = -125896.83569483 eV  (n_scf = 9, accepted)
ramp step   4: up U = 1.0000 eV  F+E_penalty+E_count = -125894.42855178 eV  (n_scf = 10, accepted)
ramp step   5: up U = 1.5000 eV  F+E_penalty+E_count = -125892.02431055 eV  (n_scf = 10, accepted)
ramp step   6: up U = 2.2500 eV  F+E_penalty+E_count = -125888.42385072 eV  (n_scf = 10, accepted)
ramp step   7: up U = 3.0000 eV  F+E_penalty+E_count = -125884.83120892 eV  (n_scf = 10, accepted)
ramp step   8: up U = 3.0800 eV  F+E_penalty+E_count = -125884.44849430 eV  (n_scf = 8, accepted)

The routes to the ground state at that U, polymorph S6. Each is named for its start, which the run is free to leave. The fillings tried have the nominal charge's count of electrons, or one within an electron of it. Where none of them beat the state that the search began with, an element's lowest filling is that state's
route                          E (eV)         gap (eV)  moments (μB)
lowest of all                  -125884.4898   1.425     Re +0.44,-0.44,-0.43,+0.43
each element's lowest filling  -125884.44849  1.424     Re +0.00,-0.00,-0.00,+0.00
Our code's search              -125884.4898   1.425     Re +0.44,-0.44,-0.43,+0.43
U-ramping                      -125884.44849  1.425     Re +0.00,+0.00,-0.00,-0.00

The state that goes on, after relaxation of the cell and atoms in r²SCAN+U+D4, polymorph S6
state      atoms  volume (Å³ an atom)  space group  E (eV)         gap (eV)  moments (μB)
filling 1  32     30.735               Cm           -125886.59772  1.444     Re -0.00,+0.00,-0.00,+0.00
The search's lowest state had opposed moments, which were turned parallel for this relaxation. The state that goes on has next to none, so it may lie above one that keeps them.

The lowest order after its own relaxation in r²SCAN+U+D4, polymorph S6
state         atoms  volume (Å³ an atom)  space group  E (eV)         gap (eV)  moments (μB)
lowest order  32     30.735               Cm           -125886.59772  1.444     Re -0.00,+0.00,+0.00,-0.00

Our DFT code, high-frequency dielectric tensor by linear response in HSE06, polymorph S6, and the hybrid's share of exact exchange
  3.598    0.000   -0.030
  0.000    3.671   -0.000
 -0.030   -0.000    3.652
3 / trace = 3 / 10.920 = 0.275
Our DFT code warned that the k-mesh looks too coarse for this response.

On the structure relaxed in r2SCAN+EpsX+D4, polymorph S6 (32 atoms, Cm, 30.257 Å³ an atom). The gaps are between the points of a coarse k-mesh, and so are upper limits
method and order              E (eV)         gap (eV)  net moment (μB)  moments (μB)
r2SCAN+EpsX+D4, lowest order  -125881.72269  2.869     0.0              Re -0.00,+0.00,-0.00,+0.00
HSE06+D4, lowest order        -125685.12086  1.88      0.0              Re +0.00,-0.00,+0.00,+0.00

Our DFT code, polymorph S6: the final runs once more, on the same structure and k-mesh, started with large moments
method          seeded Σ|m| (μB)  largest site moment (μB)  net moment (μB)  gap (eV)  E (eV)        above the earlier run (meV a cell)
r2SCAN+EpsX+D4  12.0              0.00                      0.00             2.869     -125881.7227  0
HSE06+D4        12.0              0.00                      0.00             1.880     -125685.1208  0

### Limits

An order is the lowest only among the collinear ones that were tried, and on the one state of the open shells that they started from. Any temperature is for classical spins with fitted couplings. For an open f shell that isn't half filled, those leave out the shell's large anisotropy, and the temperature is no prediction.

## Charges and bonding of Cs3ReS3F in polymorph S6

It is one ordered structure, in space group Cm.

Bader's analysis divides space at the surfaces across which the electron density has no gradient, so that each nucleus has a basin. The basins were found in the density of all electrons, rebuilt from the projector-augmented waves, with the weights of Yu and Trinkle in critic2. The smooth valence density was then added up in them, since a grid can't resolve the cusps at the nuclei.

The cell has 32 atoms, and these vectors in Å, which fix the axes x, y and z and all fractional coordinates: a₁ = (0.0000, -7.8922, 0.0000); a₂ = (-7.8443, 3.9461, -0.0016); a₃ = (4.4592, 0.0000, -15.5566). The density is that of r²SCAN+rVV10 in VASP at 600 eV, on a 3×3×1 mesh of k-points, and is tabulated on a grid of 120×128×240 points.

```
       N       E                     dE             d eps       ncg     rms          rms(c)
DAV:   1    -0.684536080007E+03   -0.68454E+03   -0.88132E+00  1464   0.116E+01    0.360E+01
DAV:   2    -0.684016366323E+03    0.51971E+00   -0.11674E+00  1960   0.510E+00    0.306E+01
DAV:   3    -0.684427186270E+03   -0.41082E+00   -0.94787E-01  1624   0.398E+00    0.168E+01
DAV:   4    -0.684036094542E+03    0.39109E+00   -0.87281E-01  1680   0.353E+00    0.792E+00
DAV:   5    -0.683979265291E+03    0.56829E-01   -0.22354E-01  1648   0.193E+00    0.618E+00
DAV:   6    -0.683983805654E+03   -0.45404E-02   -0.30914E-02  1784   0.487E-01    0.393E+00
DAV:   7    -0.683983415713E+03    0.38994E-03   -0.36305E-03  2016   0.307E-01    0.743E-01
DAV:   8    -0.683983419499E+03   -0.37865E-05   -0.64223E-04  1880   0.857E-02    0.392E-01
DAV:   9    -0.683983393626E+03    0.25873E-04   -0.16876E-04  1720   0.622E-02    0.140E-01
DAV:  10    -0.683983393125E+03    0.50164E-06   -0.27157E-05  1152   0.288E-02
   1 F= -.68398339E+03 E0= -.68398339E+03  d E =-.305987E-50
```

This is critic2's table, with the atoms in order of atomic number. Volumes are in bohr³, each of 0.14818 Å³. The last column has the valence electrons in each basin, and the columns cp, ncp and mult, which label the sites, aren't used. Nor are Pop and Lap, the sums of the whole density and its Laplacian, which the cusps spoil.

```
* Integrated atomic properties
# Integrable properties 1 to 4
# Id   cp   ncp   Name  Z   mult     Volume            Pop             Lap          electrons
  1    1    1      F    9   --   1.18059725E+02  9.83968427E+00 -6.37694147E-01  7.88108391E+00
  2    2    1      F    9   --   1.18088601E+02  9.86472838E+00  1.91160729E+00  7.88118925E+00
  3    3    2      F    9   --   1.16072990E+02  9.85342494E+00  1.89687239E+00  7.88135066E+00
  4    4    2      F    9   --   1.16069502E+02  9.84777496E+00 -5.26907452E-01  7.88130522E+00
  5    5    3      S    16  --   2.37663712E+02  1.66522791E+01 -5.91273951E-01  6.86971975E+00
  6    6    4      S    16  --   2.26221084E+02  1.65573424E+01  4.16312566E-01  6.85894749E+00
  7    7    3      S    16  --   2.37645080E+02  1.65605545E+01 -6.24846879E-01  6.86974726E+00
  8    8    5      S    16  --   2.13510792E+02  1.67048316E+01  2.72651388E+00  6.89576134E+00
  9    9    4      S    16  --   2.26439713E+02  1.65584550E+01  3.55782899E+00  6.85956411E+00
  10   10   5      S    16  --   2.13687668E+02  1.67561409E+01  4.36379489E-01  6.89629151E+00
  11   11   6      S    16  --   2.34873613E+02  1.72014897E+01  1.31950446E+00  6.86576206E+00
  12   12   7      S    16  --   2.27407796E+02  1.71423741E+01  6.79995016E-01  6.86461191E+00
  13   13   6      S    16  --   2.34916694E+02  1.67714384E+01 -3.22646926E+00  6.86590247E+00
  14   14   8      S    16  --   2.12096536E+02  1.65685732E+01  1.50565469E+00  6.89536116E+00
  15   15   7      S    16  --   2.27192461E+02  1.73131400E+01 -3.08431399E-01  6.86402261E+00
  16   16   8      S    16  --   2.11916246E+02  1.67938640E+01 -1.32422576E+00  6.89481847E+00
  17   17   9      Cs   55  --   2.28190852E+02  5.25593476E+01 -2.86462989E+00  8.17286597E+00
  18   18   10     Cs   55  --   2.38043987E+02  5.26772648E+01 -1.17599386E+00  8.16799886E+00
  19   19   11     Cs   55  --   2.28470724E+02  5.29970473E+01  3.54699449E+00  8.16207314E+00
  20   20   12     Cs   55  --   2.46458837E+02  5.29095001E+01 -6.33099299E+00  8.15558305E+00
  21   21   13     Cs   55  --   2.39107046E+02  5.24176585E+01  9.03711058E-02  8.16713698E+00
  22   22   14     Cs   55  --   2.31474756E+02  5.29015676E+01 -1.52198925E+00  8.17007047E+00
  23   23   15     Cs   55  --   2.25486834E+02  5.22736137E+01  3.32711184E+00  8.17455377E+00
  24   24   16     Cs   55  --   2.40593688E+02  5.21436842E+01  4.29173212E-01  8.16376290E+00
  25   25   17     Cs   55  --   2.30629427E+02  5.29297026E+01 -2.67436748E+00  8.16113600E+00
  26   26   18     Cs   55  --   2.36801977E+02  5.25689460E+01  2.57238807E+00  8.16463254E+00
  27   27   19     Cs   55  --   2.27726140E+02  5.60945001E+01  7.56781398E+00  8.17850002E+00
  28   28   20     Cs   55  --   2.41744492E+02  5.27637770E+01 -5.98364822E+00  8.16470692E+00
  29   29   21     Re   75  --   1.28138975E+02  6.99046649E+01  1.09866983E+01  1.39940804E+01
  30   30   21     Re   75  --   1.28135100E+02  7.38521736E+01 -1.15304625E+01  1.39939661E+01
  31   31   22     Re   75  --   1.28379832E+02  7.29999213E+01 -9.68816685E+00  1.39917971E+01
  32   32   22     Re   75  --   1.28393664E+02  6.91122088E+01  6.03888005E+00  1.39916964E+01
------------------------------------------------------------------------------------------------
  Sum                            6.49963854E+03  1.16209167E+03  3.68327591E-12  2.68000000E+02
```

critic2 took 15.2 s, reading the grids included, with 16 threads (Intel(R) Xeon(R) Processor).

The basins hold 268.000 of the cell's 268 valence electrons, and fill 963.15 of its 963.15 Å³. An atom's charge is the valence count that the calculation gives it, less the electrons N in its basin. Its radius is that of a sphere of the basin's volume.

| Site | Atoms | Fractional position | Valence | N | Charge (e) | Volume (Å³) | Radius (Å) |
| --- | --- | --- | --- | --- | --- | --- | --- |
| Cs1 | 1 | 0.226 0.452 0.398 | 9 | 8.173 | +0.827 | 33.81 | 2.01 |
| Cs2 | 1 | 0.103 0.206 0.129 | 9 | 8.168 | +0.832 | 35.27 | 2.03 |
| Cs3 | 1 | 0.731 0.463 0.400 | 9 | 8.162 | +0.838 | 33.86 | 2.01 |
| Cs4 | 1 | 0.657 0.314 0.124 | 9 | 8.156 | +0.844 | 36.52 | 2.06 |
| Cs5 | 1 | 0.967 0.933 0.407 | 9 | 8.167 | +0.833 | 35.43 | 2.04 |
| Cs6 | 1 | 0.481 0.961 0.438 | 9 | 8.170 | +0.830 | 34.30 | 2.02 |
| Cs7 | 1 | 0.479 0.959 0.903 | 9 | 8.175 | +0.825 | 33.41 | 2.00 |
| Cs8 | 1 | 0.858 0.716 0.627 | 9 | 8.164 | +0.836 | 35.65 | 2.04 |
| Cs9 | 1 | 0.968 0.936 0.899 | 9 | 8.161 | +0.839 | 34.18 | 2.01 |
| Cs10 | 1 | 0.393 0.785 0.628 | 9 | 8.165 | +0.835 | 35.09 | 2.03 |
| Cs11 | 1 | 0.219 0.438 0.938 | 9 | 8.178 | +0.822 | 33.75 | 2.00 |
| Cs12 | 1 | 0.712 0.425 0.900 | 9 | 8.165 | +0.835 | 35.82 | 2.04 |
| Re1 | 2 | 0.270 0.837 0.189 | 15 | 13.994 | +1.006 | 18.99 | 1.65 |
| Re2 | 2 | 0.017 0.330 0.689 | 15 | 13.992 | +1.008 | 19.02 | 1.66 |
| S1 | 2 | 0.170 0.800 0.055 | 6 | 6.870 | -0.870 | 35.22 | 2.03 |
| S2 | 2 | 0.096 0.625 0.247 | 6 | 6.859 | -0.859 | 33.54 | 2.00 |
| S3 | 2 | 0.767 0.100 0.273 | 6 | 6.896 | -0.896 | 31.65 | 1.96 |
| S4 | 2 | 0.928 0.298 0.555 | 6 | 6.866 | -0.866 | 34.81 | 2.03 |
| S5 | 2 | 0.276 0.115 0.746 | 6 | 6.864 | -0.864 | 33.68 | 2.00 |
| S6 | 2 | 0.077 0.592 0.773 | 6 | 6.895 | -0.895 | 31.42 | 1.96 |
| F1 | 2 | 0.111 0.725 0.486 | 7 | 7.881 | -0.881 | 17.50 | 1.61 |
| F2 | 2 | 0.358 0.217 0.985 | 7 | 7.881 | -0.881 | 17.20 | 1.60 |

For an error bar the charges were found again in r²SCAN with lighter settings: 500 eV, a 2×2×1 mesh, a grid of 96×108×192 points and no rVV10.

```
* Integrated atomic properties
# Integrable properties 1 to 4
# Id   cp   ncp   Name  Z   mult     Volume            Pop             Lap          electrons
  1    1    1      F    9   --   1.17866729E+02  9.78297053E+00  5.27050896E-01  7.88006256E+00
  2    2    1      F    9   --   1.17921057E+02  9.83489003E+00  9.04292408E-01  7.88003169E+00
  3    3    2      F    9   --   1.15909988E+02  9.86610065E+00  1.13232368E+00  7.88029672E+00
  4    4    2      F    9   --   1.15891309E+02  9.85105539E+00 -8.49664443E-01  7.88047522E+00
  5    5    3      S    16  --   2.37235654E+02  1.63131349E+01  1.94456365E+00  6.86318761E+00
  6    6    4      S    16  --   2.25961693E+02  1.63254579E+01  8.44883914E-01  6.85274905E+00
  7    7    3      S    16  --   2.37158296E+02  1.62874782E+01  9.57544475E+00  6.86319059E+00
  8    8    5      S    16  --   2.13171999E+02  1.64520498E+01  6.64447244E+00  6.88889219E+00
  9    9    4      S    16  --   2.26401406E+02  1.62237988E+01 -4.66482555E-01  6.85392715E+00
  10   10   5      S    16  --   2.13521933E+02  1.67345355E+01 -9.56277607E-01  6.88992809E+00
  11   11   6      S    16  --   2.34429986E+02  1.65015222E+01  3.68530039E-01  6.85930544E+00
  12   12   7      S    16  --   2.27403406E+02  1.65343987E+01  6.97000625E-01  6.85887843E+00
  13   13   6      S    16  --   2.34559921E+02  1.61786779E+01 -4.36285464E+00  6.85970848E+00
  14   14   8      S    16  --   2.11937184E+02  1.62169260E+01 -1.25868366E+00  6.88903025E+00
  15   15   7      S    16  --   2.26968955E+02  1.64601125E+01  2.47638215E-01  6.85764500E+00
  16   16   8      S    16  --   2.11584337E+02  1.62345947E+01 -1.15378895E+00  6.88798040E+00
  17   17   9      Cs   55  --   2.28290444E+02  5.14354680E+01  4.25125298E+00  8.17226438E+00
  18   18   10     Cs   55  --   2.38115310E+02  5.19022900E+01 -1.79681442E+01  8.16696166E+00
  19   19   11     Cs   55  --   2.28594392E+02  5.41703459E+01 -2.53853602E+00  8.16148757E+00
  20   20   12     Cs   55  --   2.46562129E+02  6.71807056E+01 -1.14065842E+01  8.15435948E+00
  21   21   13     Cs   55  --   2.39343140E+02  5.39828794E+01 -2.42699288E+00  8.16615160E+00
  22   22   14     Cs   55  --   2.31574227E+02  5.36895680E+01  3.99291478E-01  8.16912129E+00
  23   23   15     Cs   55  --   2.25600878E+02  5.14180489E+01  2.59729346E+00  8.17405394E+00
  24   24   16     Cs   55  --   2.40671276E+02  5.14782796E+01  1.80728587E+00  8.16276781E+00
  25   25   17     Cs   55  --   2.30707073E+02  5.23116582E+01 -3.35943068E+00  8.16035681E+00
  26   26   18     Cs   55  --   2.36833586E+02  5.24024277E+01  2.67264719E+00  8.16347027E+00
  27   27   19     Cs   55  --   2.27962336E+02  5.64647327E+01  4.18973830E+00  8.17806576E+00
  28   28   20     Cs   55  --   2.41906902E+02  5.22835564E+01  5.33174660E+00  8.16312201E+00
  29   29   21     Re   75  --   1.28766139E+02  7.03684592E+01 -2.37282381E-01  1.20169226E+01
  30   30   21     Re   75  --   1.28746975E+02  7.03285272E+01  4.36590625E+00  1.20165902E+01
  31   31   22     Re   75  --   1.29015284E+02  6.77447326E+01  4.92319909E-01  1.20146667E+01
  32   32   22     Re   75  --   1.29024598E+02  6.82005336E+01 -2.00896047E+00  1.20143459E+01
------------------------------------------------------------------------------------------------
  Sum                            6.49963854E+03  1.16115992E+03  1.98241423E-12  2.59999997E+02
```

critic2 took 7.2 s, reading the grids included, with 16 threads (AMD EPYC).

Then they were found with those settings in the hybrid HSE06.

```
       N       E                     dE             d eps       ncg     rms          rms(c)
DAV:   1    -0.208112301260E+03   -0.20811E+03   -0.48596E+00  1488   0.102E+01    0.342E+01
DAV:   2    -0.208114042936E+03   -0.17417E-02   -0.48393E-01  1696   0.490E+00    0.364E+01
DAV:   3    -0.208110735223E+03    0.33077E-02   -0.71667E-02  1808   0.196E+00    0.287E+01
DAV:   4    -0.208108401482E+03    0.23337E-02   -0.11617E-02  1568   0.526E-01    0.220E+01
DAV:   5    -0.208105400102E+03    0.30014E-02   -0.40986E-03  1152   0.273E-01    0.167E+01
DAV:   6    -0.208105020916E+03    0.37919E-03   -0.32398E-03  1120   0.276E-01    0.127E+01
DAV:   7    -0.208104892318E+03    0.12860E-03   -0.70233E-04   704   0.300E-01    0.961E+00
DAV:   8    -0.208104827385E+03    0.64933E-04   -0.58462E-04   624   0.301E-01    0.732E+00
DAV:   9    -0.208104863490E+03   -0.36105E-04   -0.78809E-04   736   0.275E-01    0.552E+00
DAV:  10    -0.208104916374E+03   -0.52884E-04   -0.51896E-04   624   0.294E-01    0.423E+00
DAV:  11    -0.208104971210E+03   -0.54837E-04   -0.45284E-04   624   0.250E-01    0.320E+00
DAV:  12    -0.208105023247E+03   -0.52037E-04   -0.38470E-04   624   0.261E-01    0.248E+00
DAV:  13    -0.208105069266E+03   -0.46019E-04   -0.33321E-04   624   0.220E-01    0.189E+00
DAV:  14    -0.208105106810E+03   -0.37545E-04   -0.26496E-04   624   0.218E-01
   1 F= -.20810511E+03 E0= -.20810511E+03  d E =-.160765E-11
```

```
* Integrated atomic properties
# Integrable properties 1 to 4
# Id   cp   ncp   Name  Z   mult     Volume            Pop             Lap          electrons
  1    1    1      F    9   --   1.18129352E+02  9.79358255E+00  5.64009000E-01  7.89014573E+00
  2    2    1      F    9   --   1.18187507E+02  9.84546051E+00  1.11209982E+00  7.89008646E+00
  3    3    2      F    9   --   1.16169561E+02  9.87661525E+00  5.26242356E-01  7.89029498E+00
  4    4    2      F    9   --   1.16155435E+02  9.86160950E+00 -8.30299044E-01  7.89051910E+00
  5    5    3      S    16  --   2.37285789E+02  1.63155602E+01  1.73626444E+00  6.86595345E+00
  6    6    4      S    16  --   2.25957465E+02  1.63273817E+01  7.01575468E-01  6.85500383E+00
  7    7    3      S    16  --   2.37203016E+02  1.62898812E+01  7.42959220E+00  6.86592993E+00
  8    8    5      S    16  --   2.13255705E+02  1.64551903E+01  5.58967809E+00  6.89221376E+00
  9    9    4      S    16  --   2.26405322E+02  1.62257250E+01 -4.58648107E-01  6.85618085E+00
  10   10   5      S    16  --   2.13614377E+02  1.67376975E+01 -1.12781303E+00  6.89326894E+00
  11   11   6      S    16  --   2.34417845E+02  1.65033511E+01  6.94844843E-01  6.86156756E+00
  12   12   7      S    16  --   2.27434899E+02  1.65365300E+01  6.94377605E-01  6.86137729E+00
  13   13   6      S    16  --   2.34562850E+02  1.61805297E+01 -3.60389661E+00  6.86199901E+00
  14   14   8      S    16  --   2.12050225E+02  1.62202872E+01 -1.26647609E+00  6.89263025E+00
  15   15   7      S    16  --   2.26992433E+02  1.64622367E+01  2.44941130E-01  6.86013699E+00
  16   16   8      S    16  --   2.11685587E+02  1.62379271E+01 -1.05789874E+00  6.89154735E+00
  17   17   9      Cs   55  --   2.28031717E+02  5.14324266E+01  4.18693989E+00  8.16938943E+00
  18   18   10     Cs   55  --   2.37696318E+02  5.18992149E+01 -1.78872961E+01  8.16375816E+00
  19   19   11     Cs   55  --   2.28357288E+02  5.41662470E+01 -2.77633148E+00  8.15758939E+00
  20   20   12     Cs   55  --   2.46147855E+02  6.71771049E+01 -7.16342134E+00  8.15054053E+00
  21   21   13     Cs   55  --   2.38914939E+02  5.39796551E+01 -2.49453577E+00  8.16279844E+00
  22   22   14     Cs   55  --   2.31062049E+02  5.36858620E+01  2.49313505E-01  8.16509356E+00
  23   23   15     Cs   55  --   2.25319801E+02  5.14143980E+01  2.67899755E+00  8.17058440E+00
  24   24   16     Cs   55  --   2.40256247E+02  5.14749715E+01  1.73172484E+00  8.15944291E+00
  25   25   17     Cs   55  --   2.30462215E+02  5.23075223E+01 -3.32797585E+00  8.15662638E+00
  26   26   18     Cs   55  --   2.36370804E+02  5.23989273E+01  1.71279212E+00  8.15973155E+00
  27   27   19     Cs   55  --   2.27335369E+02  5.64609359E+01  4.82954018E+00  8.17364114E+00
  28   28   20     Cs   55  --   2.41537251E+02  5.22800776E+01  5.24778907E+00  8.15985422E+00
  29   29   21     Re   75  --   1.29535471E+02  7.03612541E+01 -1.73636800E-01  1.20093821E+01
  30   30   21     Re   75  --   1.29514076E+02  7.03213180E+01  3.74516973E+00  1.20090305E+01
  31   31   22     Re   75  --   1.29792368E+02  6.77374430E+01  3.25078970E-01  1.20070069E+01
  32   32   22     Re   75  --   1.29797407E+02  6.81932216E+01 -1.83274186E+00  1.20066717E+01
------------------------------------------------------------------------------------------------
  Sum                            6.49963854E+03  1.16116015E+03  2.85771407E-13  2.59999997E+02
```

The error bar is the root of the sum of the squares of the two changes in each element's mean. It covers the settings and the choice between these two functionals, and not the choice of how to divide space.

| Element | First run (e) | Lighter settings (e) | HSE06 (e) | ± |
| --- | --- | --- | --- | --- |
| Cs | +0.833 | +0.834 | +0.838 | 0.004 |
| Re | +1.007 | +0.984 | +0.992 | 0.024 |
| S | -0.875 | -0.869 | -0.871 | 0.007 |
| F | -0.881 | -0.880 | -0.890 | 0.010 |

Hirshfeld's rule divides space otherwise. It shares the density at each point among the atoms in proportion to their free, neutral densities, and usually gives smaller charges. Here it was applied to the smooth valence density of the first run.

```
* Integrated atomic properties
# Integrable properties 1 to 4
# Id   cp   ncp   Name  Z   mult     Volume            Pop             Lap          electrons
  1    1    1      F    9   --   7.58065760E+01  9.38952949E+00 -1.81363662E+00  7.43061034E+00
  2    2    1      F    9   --   7.58067613E+01  9.41447095E+00 -1.81582329E+00  7.43061311E+00
  3    3    2      F    9   --   7.50647331E+01  9.40251433E+00 -1.82568799E+00  7.43006536E+00
  4    4    2      F    9   --   7.50647385E+01  9.39690995E+00 -1.82510434E+00  7.43006547E+00
  5    5    3      S    16  --   1.69517030E+02  1.59748866E+01 -8.32769997E-01  6.19602004E+00
  6    6    4      S    16  --   1.64765850E+02  1.58899373E+01 -8.20528624E-01  6.19538985E+00
  7    7    3      S    16  --   1.69516917E+02  1.58831407E+01 -8.30166054E-01  6.19602550E+00
  8    8    5      S    16  --   1.59162105E+02  1.60281333E+01 -8.35000628E-01  6.22322882E+00
  9    9    4      S    16  --   1.64765976E+02  1.58904409E+01 -8.17483714E-01  6.19539660E+00
  10   10   5      S    16  --   1.59162158E+02  1.60789083E+01 -8.38552785E-01  6.22322391E+00
  11   11   6      S    16  --   1.68026157E+02  1.65255055E+01 -8.33694214E-01  6.19352796E+00
  12   12   7      S    16  --   1.64989834E+02  1.64695385E+01 -8.40243654E-01  6.19568245E+00
  13   13   6      S    16  --   1.68026023E+02  1.60953199E+01 -8.36095984E-01  6.19353420E+00
  14   14   8      S    16  --   1.58457604E+02  1.58916333E+01 -8.32821943E-01  6.22263902E+00
  15   15   7      S    16  --   1.64989991E+02  1.66408902E+01 -8.36331251E-01  6.19568032E+00
  16   16   8      S    16  --   1.58457532E+02  1.61174641E+01 -8.37108374E-01  6.22263824E+00
  17   17   9      Cs   55  --   2.84588006E+02  5.31123175E+01  1.43846724E+00  8.72076520E+00
  18   18   10     Cs   55  --   3.00501881E+02  5.32295554E+01  1.41035330E+00  8.71436569E+00
  19   19   11     Cs   55  --   2.87037439E+02  5.35431728E+01  1.44788166E+00  8.70372837E+00
  20   20   12     Cs   55  --   3.08052749E+02  5.34563904E+01  1.45113505E+00  8.69701438E+00
  21   21   13     Cs   55  --   3.01354982E+02  5.29670001E+01  1.40573946E+00  8.71069405E+00
  22   22   14     Cs   55  --   2.91301913E+02  5.34509742E+01  1.45801901E+00  8.71350645E+00
  23   23   15     Cs   55  --   2.82776210E+02  5.28359626E+01  1.49479861E+00  8.73204607E+00
  24   24   16     Cs   55  --   3.03518820E+02  5.26965904E+01  1.42642409E+00  8.71089191E+00
  25   25   17     Cs   55  --   2.88080903E+02  5.34674414E+01  1.39294613E+00  8.69409982E+00
  26   26   18     Cs   55  --   2.97161397E+02  5.31165586E+01  1.44018619E+00  8.70637133E+00
  27   27   19     Cs   55  --   2.83942365E+02  5.66620329E+01  1.54018765E+00  8.73967495E+00
  28   28   20     Cs   55  --   3.04700062E+02  5.32933042E+01  1.33902598E+00  8.68882336E+00
  29   29   21     Re   75  --   1.73839409E+02  7.07298075E+01  1.38893752E-02  1.48242034E+01
  30   30   21     Re   75  --   1.73839420E+02  7.46774365E+01 -1.06140233E-02  1.48242120E+01
  31   31   22     Re   75  --   1.73681500E+02  7.38257619E+01 -9.73505216E-04  1.48226333E+01
  32   32   22     Re   75  --   1.73681499E+02  6.99381437E+01  2.35832261E-02  1.48226283E+01
------------------------------------------------------------------------------------------------
  Sum                            6.49963854E+03  1.16209167E+03  1.03780918E-10  2.68000000E+02
```

critic2 took 45.8 s, reading the grids included, with 16 threads (Intel(R) Xeon(R) Processor).

| Element | Valence | Mean N | Hirshfeld charge (e) | Bader charge (e) |
| --- | --- | --- | --- | --- |
| Cs | 9 | 8.711 | +0.289 | +0.833 |
| Re | 15 | 14.823 | +0.177 | +1.007 |
| S | 6 | 6.204 | -0.204 | -0.875 |
| F | 7 | 7.430 | -0.430 | -0.881 |

The nominal charges are oxidation states that were assumed with the composition, and not calculated, so they need not be this structure's. Against them the mean Bader charges are Cs +0.83 for +1 (83%), Re +1.01 for +4 (25%), S -0.88 for -2 (44%) and F -0.88 for -1 (88%).

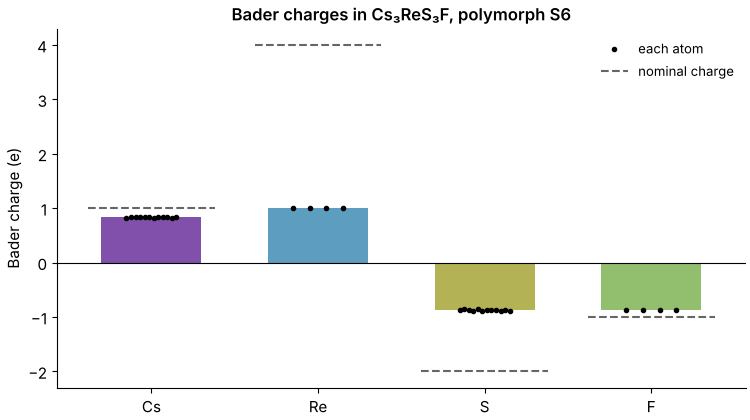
The Bader charge of each atom (dots) and each element's mean (bars), with the assumed nominal charges (dashed).

Neighbours are pairs with no third atom in the sphere that they span, and within 1.2 times either atom's nearest distance, with each distance scaled by the two covalent radii. A contact with under a fifth of the density of the densest one between the same elements is left out, as is one whose line dips twice. Along each pair's straight line the density of all electrons was interpolated, and its least value found. That lies close to the bond critical point of an unbent bond. It is low where closed shells touch, and higher where electrons are shared. Its place divides the distance into two radii.

| Pair | Distance (Å) | In the cell | Least density (e/Å³) | First radius (Å) | Second radius (Å) |
| --- | --- | --- | --- | --- | --- |
| Re2–Re2 | 2.337 | 1 | 0.959 | 1.17 | 1.17 |
| Re1–Re1 | 2.338 | 1 | 0.958 | 1.17 | 1.17 |
| Re1–S2 | 2.194 | 2 | 0.960 | 1.12 | 1.08 |
| Re2–S4 | 2.195 | 2 | 0.958 | 1.12 | 1.08 |
| Re2–S5 | 2.197 | 2 | 0.956 | 1.12 | 1.08 |
| Re1–S1 | 2.198 | 2 | 0.953 | 1.12 | 1.08 |
| Re1–S3 | 2.204 | 2 | 0.942 | 1.12 | 1.08 |
| Re2–S6 | 2.204 | 2 | 0.942 | 1.12 | 1.08 |
| Cs11–F2 | 2.864 | 2 | 0.139 | 1.60 | 1.26 |
| Cs7–F2 | 2.881 | 2 | 0.135 | 1.58 | 1.30 |
| Cs3–F1 | 2.909 | 2 | 0.129 | 1.60 | 1.31 |
| Cs4–F2 | 2.932 | 2 | 0.121 | 1.61 | 1.32 |
| Cs6–F1 | 2.957 | 2 | 0.116 | 1.63 | 1.33 |
| Cs1–F1 | 2.974 | 2 | 0.112 | 1.64 | 1.34 |
| Cs10–F1 | 2.975 | 2 | 0.112 | 1.64 | 1.34 |
| Cs9–F2 | 3.000 | 2 | 0.106 | 1.65 | 1.35 |
| Cs8–F1 | 3.026 | 2 | 0.101 | 1.66 | 1.36 |
| Cs5–F1 | 3.051 | 2 | 0.096 | 1.68 | 1.37 |
| Cs2–F2 | 3.062 | 2 | 0.095 | 1.68 | 1.38 |
| Cs12–F2 | 3.114 | 2 | 0.086 | 1.71 | 1.40 |
| Cs11–S1 | 3.465 | 2 | 0.088 | 1.77 | 1.70 |
| Cs3–S3 | 3.468 | 2 | 0.089 | 1.73 | 1.73 |
| Cs2–S3 | 3.490 | 2 | 0.085 | 1.75 | 1.75 |
| Cs4–S2 | 3.497 | 2 | 0.082 | 1.78 | 1.71 |
| Cs7–S6 | 3.510 | 2 | 0.082 | 1.75 | 1.75 |
| Cs12–S6 | 3.512 | 2 | 0.083 | 1.76 | 1.76 |
| Cs1–S2 | 3.541 | 2 | 0.077 | 1.77 | 1.77 |
| Cs10–S5 | 3.542 | 2 | 0.075 | 1.81 | 1.74 |
| Cs7–S1 | 3.553 | 2 | 0.076 | 1.78 | 1.78 |
| Cs1–S4 | 3.554 | 2 | 0.076 | 1.78 | 1.78 |
| Cs6–S4 | 3.555 | 2 | 0.073 | 1.81 | 1.74 |
| Cs10–S6 | 3.567 | 2 | 0.074 | 1.78 | 1.78 |
| Cs8–S6 | 3.571 | 2 | 0.073 | 1.79 | 1.79 |
| Cs6–S3 | 3.596 | 2 | 0.072 | 1.80 | 1.80 |
| Cs3–Cs5 | 3.660 | 1 | 0.062 | 1.83 | 1.83 |
| Cs3–Cs8 | 3.666 | 1 | 0.062 | 1.83 | 1.83 |
| Cs12–Cs7 | 3.670 | 1 | 0.061 | 1.83 | 1.83 |
| Cs10–Cs6 | 3.703 | 1 | 0.059 | 1.85 | 1.85 |
| Cs2–Cs9 | 3.737 | 1 | 0.053 | 1.87 | 1.87 |
| Cs11–Cs9 | 3.810 | 1 | 0.045 | 1.91 | 1.91 |
| Cs1–Cs6 | 3.863 | 1 | 0.040 | 1.93 | 1.93 |
| Cs4–Cs7 | 3.888 | 1 | 0.040 | 1.94 | 1.94 |
| Cs1–Cs10 | 3.916 | 1 | 0.036 | 1.96 | 1.96 |
| Cs1–Cs3 | 3.947 | 2 | 0.035 | 1.97 | 1.97 |
| Cs7–Cs9 | 3.950 | 2 | 0.035 | 1.98 | 1.98 |
| Cs12–Cs4 | 3.956 | 1 | 0.035 | 1.98 | 1.98 |
| Cs5–Cs6 | 3.976 | 2 | 0.033 | 1.99 | 1.99 |
| Cs10–Cs8 | 3.983 | 2 | 0.032 | 1.99 | 1.99 |
| Cs11–Cs2 | 3.989 | 1 | 0.033 | 1.99 | 1.99 |
| Cs11–Cs12 | 3.991 | 2 | 0.032 | 2.00 | 2.00 |
| Cs12–Cs9 | 4.017 | 1 | 0.031 | 2.01 | 2.01 |
| Cs2–Cs4 | 4.041 | 2 | 0.029 | 2.02 | 2.02 |
| Cs1–Cs5 | 4.114 | 1 | 0.026 | 2.06 | 2.06 |
| Cs3–Cs6 | 4.151 | 1 | 0.024 | 2.08 | 2.08 |
| Cs1–Cs2 | 4.260 | 1 | 0.020 | 2.13 | 2.13 |
| Cs8–Cs9 | 4.260 | 1 | 0.020 | 2.13 | 2.13 |
| Cs10–Cs7 | 4.271 | 1 | 0.020 | 2.14 | 2.14 |
| Cs11–Cs7 | 4.277 | 1 | 0.021 | 2.14 | 2.14 |
| Cs3–Cs4 | 4.288 | 1 | 0.019 | 2.14 | 2.14 |

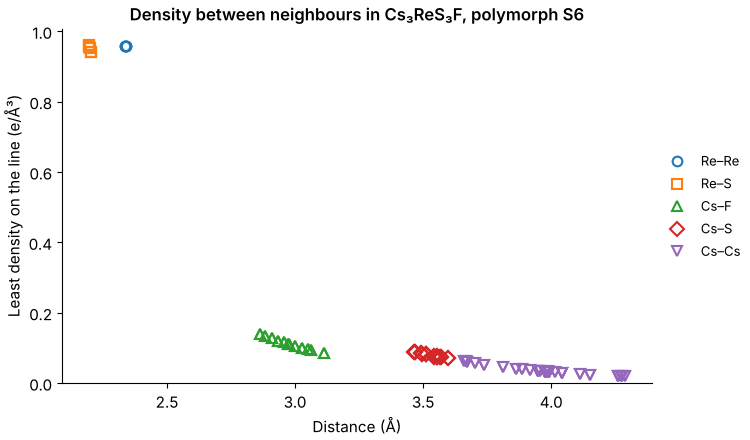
The least electron density on the straight line between each pair of neighbours, against their distance.

This is the density in e/Å³ along the densest contact of each pair of elements, against the share of the way from the first atom to the second.

| Share | Re–Re, 2.34 Å | Re–S, 2.19 Å | Cs–F, 2.86 Å | Cs–S, 3.47 Å | Cs–Cs, 3.66 Å |
| --- | --- | --- | --- | --- | --- |
| 0.15 | 45.3 | 60.2 | 21.1 | 9.11 | 7.04 |
| 0.20 | 13.9 | 17.6 | 5.72 | 2.5 | 2.1 |
| 0.25 | 6.54 | 8.09 | 2.23 | 1.26 | 1.09 |
| 0.30 | 3.39 | 4.17 | 1.28 | 0.703 | 0.584 |
| 0.35 | 1.94 | 2.27 | 0.787 | 0.372 | 0.294 |
| 0.40 | 1.29 | 1.41 | 0.469 | 0.195 | 0.146 |
| 0.45 | 1.03 | 1.06 | 0.277 | 0.114 | 0.0804 |
| 0.50 | 0.959 | 0.962 | 0.175 | 0.0889 | 0.0622 |
| 0.55 | 1.03 | 0.993 | 0.139 | 0.104 | 0.0809 |
| 0.60 | 1.29 | 1.1 | 0.164 | 0.159 | 0.147 |
| 0.65 | 1.94 | 1.24 | 0.266 | 0.268 | 0.295 |
| 0.70 | 3.39 | 1.4 | 0.506 | 0.463 | 0.584 |
| 0.75 | 6.54 | 1.64 | 1.07 | 0.769 | 1.09 |
| 0.80 | 13.9 | 2.96 | 2.35 | 1.15 | 2.1 |
| 0.85 | 45.2 | 11.2 | 5.14 | 1.69 | 7.04 |

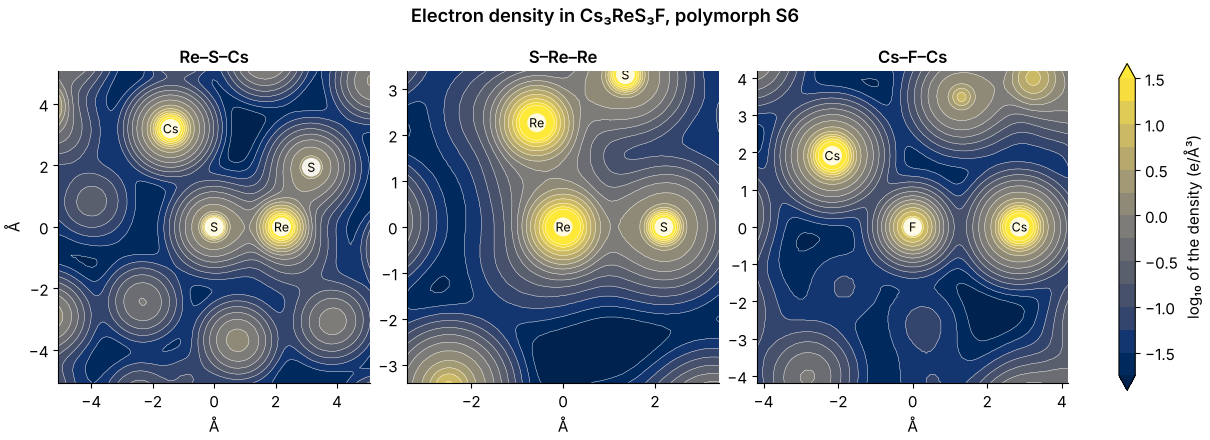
The density of all electrons in planes through Re–S–Cs, S–Re–Re and Cs–F–Cs, with contours a quarter of a decade apart. Atoms within 0.35 Å of a plane are labelled.

The electron localisation function, ELF, is near 1 where electrons pair, 0.5 in a uniform gas, and near 0 between closed shells. It was found from the smooth valence orbitals on a grid of 48×54×98 points, so it is only qualitative near a nucleus, and means nothing inside the cores. These are its values along the same lines.

| Share | Re–Re | Re–S | Cs–F | Cs–S | Cs–Cs |
| --- | --- | --- | --- | --- | --- |
| 0.25 | 0.70 | 0.76 | 0.87 | 0.90 | 0.91 |
| 0.30 | 0.55 | 0.63 | 0.89 | 0.88 | 0.88 |
| 0.35 | 0.42 | 0.45 | 0.87 | 0.77 | 0.78 |
| 0.40 | 0.39 | 0.34 | 0.78 | 0.45 | 0.46 |
| 0.45 | 0.42 | 0.37 | 0.50 | 0.12 | 0.08 |
| 0.50 | 0.44 | 0.52 | 0.15 | 0.06 | 0.03 |
| 0.55 | 0.42 | 0.68 | 0.05 | 0.16 | 0.08 |
| 0.60 | 0.39 | 0.78 | 0.09 | 0.54 | 0.45 |
| 0.65 | 0.42 | 0.81 | 0.33 | 0.80 | 0.78 |
| 0.70 | 0.55 | 0.78 | 0.64 | 0.88 | 0.88 |
| 0.75 | 0.70 | 0.69 | 0.79 | 0.91 | 0.91 |

| Pair | Mean ELF where the density is least |
| --- | --- |
| Re–Re | 0.44 |
| Re–S | 0.55 |
| Cs–F | 0.05 |
| Cs–S | 0.05 |
| Cs–Cs | 0.02 |

Its maxima above 0.6 that lie over 0.45 Å from every nucleus mark bonding pairs, lone pairs, or the closed outer shell of an anion or a cation. One this close to a heavy atom can lie inside its core. In a void with almost no density the function is unreliable. Those over 0.5 Å beyond the nearest atom's covalent radius aren't listed. This is the highest beside each site.

| Nearest site | ELF | Fractional position | Distance (Å) | Next nearest | Its distance (Å) |
| --- | --- | --- | --- | --- | --- |
| Cs11 | 0.92 | 0.208 0.426 0.990 | 0.87 | F2 | 2.52 |
| Cs7 | 0.92 | 0.500 0.019 0.959 | 0.91 | F2 | 2.42 |
| Cs4 | 0.92 | 0.688 0.389 0.092 | 0.89 | F2 | 2.68 |
| Cs10 | 0.92 | 0.438 0.870 0.602 | 0.89 | F1 | 2.74 |
| Cs6 | 0.92 | 0.479 0.944 0.490 | 0.88 | F1 | 2.57 |
| Cs8 | 0.91 | 0.917 0.815 0.612 | 0.88 | F1 | 2.73 |
| Cs3 | 0.91 | 0.792 0.574 0.429 | 0.87 | F1 | 2.32 |
| Cs5 | 0.91 | 0.958 0.926 0.459 | 0.86 | F1 | 2.60 |
| Cs9 | 0.91 | 0.021 0.056 0.908 | 0.91 | F2 | 2.44 |
| Cs1 | 0.91 | 0.271 0.556 0.388 | 0.87 | F1 | 2.62 |
| S1 | 0.91 | 0.229 0.778 0.010 | 0.90 | Re1 | 2.80 |
| S2 | 0.91 | 0.125 0.556 0.265 | 0.85 | Cs1 | 2.78 |
| S4 | 0.91 | 0.292 0.278 0.510 | 0.88 | Re2 | 2.81 |
| S5 | 0.91 | 0.167 0.037 0.755 | 0.87 | Re2 | 2.78 |
| Cs2 | 0.91 | 0.146 0.296 0.102 | 0.92 | F2 | 2.67 |
| S6 | 0.91 | 0.188 0.667 0.796 | 0.83 | Cs7 | 2.72 |
| Cs12 | 0.91 | 0.667 0.352 0.847 | 0.89 | S5 | 3.01 |
| S3 | 0.91 | 0.438 0.185 0.296 | 0.83 | Cs3 | 2.66 |
| F2 | 0.84 | 0.792 0.185 0.000 | 0.56 | Cs4 | 2.53 |
| F1 | 0.84 | 0.125 0.778 0.469 | 0.56 | Cs5 | 2.58 |

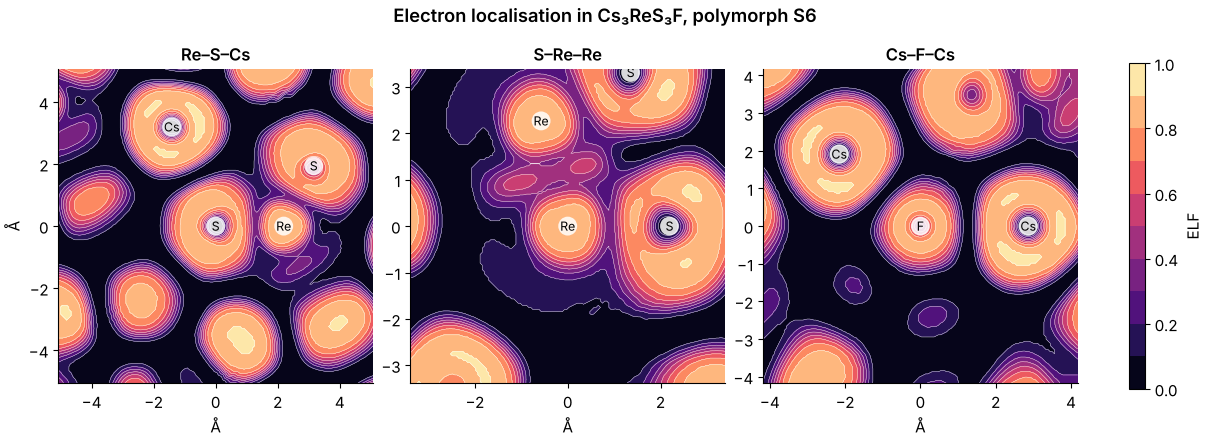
The electron localisation function of the valence electrons in planes through Re–S–Cs, S–Re–Re and Cs–F–Cs. Atoms within 0.35 Å of a plane are labelled, and values inside their cores mean nothing. Any specks or ragged edges where the density is low are numerical noise.

VASP averages an electron's electrostatic energy in the smooth density over a small sphere round each nucleus. Between atoms of one element, a lower energy tends to bind the core electrons more tightly. It isn't a core level, which also feels exchange and correlation, and the true shape of the atom's own shells inside its sphere. So calculated core levels can split by more or less. These are VASP's values in eV, with the atoms in order of atomic number.

```
 average (electrostatic) potential at core
       1-117.5928       2-117.5928       3-117.6067       4-117.6067       5-140.6313
       6-140.6685       7-140.6311       8-140.7040       9-140.6683      10-140.7042
      11-140.6810      12-140.7027      13-140.6808      14-140.7378      15-140.7028
      16-140.7376      17 -74.9931      18 -74.8945      19 -75.2211      20 -74.8917
      21 -74.9446      22 -74.9501      23 -74.8743      24 -74.9120      25 -75.3294
      26 -74.9562      27 -74.5932      28 -75.2501      29-101.5800      30-101.5798
      31-101.6186      32-101.6183
```

| Site | Energy at the core (eV) | Below the element's mean (eV) | Madelung potential of the Bader charges (V) | Of the nominal charges (V) |
| --- | --- | --- | --- | --- |
| Cs1 | -74.993 | +0.01 | -6.38 | -10.79 |
| Cs2 | -74.894 | -0.09 | -6.16 | -8.53 |
| Cs3 | -75.221 | +0.24 | -6.24 | -10.64 |
| Cs4 | -74.892 | -0.09 | -6.21 | -8.16 |
| Cs5 | -74.945 | -0.04 | -6.08 | -8.63 |
| Cs6 | -74.950 | -0.03 | -6.01 | -8.04 |
| Cs7 | -74.874 | -0.11 | -6.43 | -10.62 |
| Cs8 | -74.912 | -0.07 | -6.14 | -8.53 |
| Cs9 | -75.329 | +0.35 | -6.22 | -10.61 |
| Cs10 | -74.956 | -0.03 | -6.03 | -7.92 |
| Cs11 | -74.593 | -0.39 | -6.14 | -7.55 |
| Cs12 | -75.250 | +0.27 | -5.80 | -8.48 |
| Re1 | -101.580 | -0.02 | -9.39 | -25.64 |
| Re2 | -101.618 | +0.02 | -9.34 | -25.57 |
| S1 | -140.631 | -0.06 | +6.83 | +19.44 |
| S2 | -140.668 | -0.02 | +6.83 | +19.36 |
| S3 | -140.704 | +0.02 | +7.40 | +19.30 |
| S4 | -140.681 | -0.01 | +6.89 | +19.48 |
| S5 | -140.703 | +0.02 | +6.91 | +19.48 |
| S6 | -140.738 | +0.05 | +7.50 | +19.48 |
| F1 | -117.593 | -0.01 | +7.64 | +7.39 |
| F2 | -117.607 | +0.01 | +7.69 | +7.54 |

The Madelung potentials are Ewald sums over point charges at the other nuclei. A higher one binds electrons more tightly, but it leaves out the atom's own charge and the shapes of its neighbours, so it need not follow small shifts. Their energy, E = ½ Σ qV, is -3.13 eV per atom with the Bader charges and -15.85 with the nominal ones.

## Thermal expansion and heat capacity of polymorph S6

The phonons here are calculated in the learned interatomic potential that was used for the structure search.

A harmonic crystal doesn't expand. A real one does because its frequencies change with strain, so that straining it can lower the phonons' free energy at the cost of some elastic energy. Two routes are taken. The first expands to first order about the static structure, which gives every direction. The second finds the least of the free energy over several volumes, which also gives the bulk modulus against temperature, but it keeps the static shape of the cell at each volume. Neither includes the change of frequency that the phonons' own amplitudes bring.

### Polymorph S6

The structure (Cm, 32 atoms) was taken from DFT and relaxed again in the learned potential, since phonons need a structure at rest in the forces that are used. Its volume went from 30.098 to 29.603 Å³ per atom, a change of −1.6%, and the furthest that an atom moved within the cell was 0.035 Å. The conventional cell is then a = 15.637, b = 7.841 and c = 16.082 Å, with α = 90.0°, β = 106.1° and γ = 90.0°.

The force constants come from moving each of the 32 atoms of the primitive cell by ±0.02 Å along three axes, in a supercell of 1440 atoms whose shortest repeat is 36.7 Å. On a mesh of 10×10×4 wave vectors, which avoids Γ, the frequencies reach 13.88 THz and average 4.48 THz. The lowest is 0.13 THz, so none is imaginary.

The mesh's modes are spread as follows, per atom of the crystal. Each mode is divided among the elements by their shares of its kinetic energy.

| Frequency (THz) | All | F | S | Cs | Re |
| --- | --- | --- | --- | --- | --- |
| 0.00 to 0.46 | 0.0086 | 0.0002 | 0.0012 | 0.0050 | 0.0022 |
| 0.46 to 0.93 | 0.1331 | 0.0018 | 0.0137 | 0.0968 | 0.0208 |
| 0.93 to 1.39 | 0.2667 | 0.0034 | 0.0210 | 0.2116 | 0.0307 |
| 1.39 to 1.85 | 0.3297 | 0.0039 | 0.0273 | 0.2526 | 0.0458 |
| 1.85 to 2.31 | 0.3941 | 0.0049 | 0.0353 | 0.3133 | 0.0406 |
| 2.31 to 2.78 | 0.2084 | 0.0023 | 0.0444 | 0.1277 | 0.0341 |
| 2.78 to 3.24 | 0.1281 | 0.0016 | 0.0398 | 0.0759 | 0.0108 |
| 3.24 to 3.70 | 0.1016 | 0.0109 | 0.0722 | 0.0133 | 0.0052 |
| 3.70 to 4.16 | 0.0944 | 0.0373 | 0.0509 | 0.0046 | 0.0015 |
| 4.16 to 4.63 | 0.1813 | 0.0945 | 0.0774 | 0.0078 | 0.0016 |
| 4.63 to 5.09 | 0.2386 | 0.0797 | 0.1399 | 0.0068 | 0.0122 |
| 5.09 to 5.55 | 0.2731 | 0.0404 | 0.1882 | 0.0045 | 0.0400 |
| 5.55 to 6.01 | 0.1644 | 0.0565 | 0.0907 | 0.0033 | 0.0139 |
| 6.01 to 6.48 | 0.0295 | 0.0269 | 0.0014 | 0.0011 | 0.0001 |
| 6.48 to 6.94 | 0.0109 | 0.0101 | 0.0004 | 0.0004 | 0.0000 |
| 7.40 to 7.86 | 0.0625 | 0.0000 | 0.0035 | 0.0000 | 0.0590 |
| 12.49 to 12.95 | 0.1200 | 0.0001 | 0.0952 | 0.0000 | 0.0247 |
| 12.95 to 13.42 | 0.1517 | 0.0002 | 0.1295 | 0.0000 | 0.0220 |
| 13.42 to 13.88 | 0.1033 | 0.0002 | 0.0933 | 0.0000 | 0.0098 |

#### Heat capacity and entropy

With x = hν/kT, a mode adds k·x²eˣ/(eˣ − 1)² to the heat capacity, k[x/(eˣ − 1) − ln(1 − e⁻ˣ)] to the entropy, and hν/2 + kT ln(1 − e⁻ˣ) to the free energy. These are averaged over the mesh, and given per atom. The mean square frequency is 33.63 THz², which corresponds to a Debye temperature of (h/k)·√(5⟨ν²⟩/3) = 359 K.

| T (K) | Free energy (meV) | Energy (meV) | Entropy (k) | Cv (k) | Cv (J/(g K)) |
| --- | --- | --- | --- | --- | --- |
| 0 | 27.80 | 27.80 | 0.0000 | 0.0000 | 0.0000 |
| 30 | 27.43 | 28.60 | 0.4546 | 0.8129 | 0.0772 |
| 40 | 26.92 | 29.44 | 0.7313 | 1.1165 | 0.1061 |
| 50 | 26.17 | 30.51 | 1.0087 | 1.3714 | 0.1303 |
| 75 | 23.28 | 34.01 | 1.6596 | 1.8337 | 0.1742 |
| 100 | 19.08 | 38.29 | 2.2298 | 2.1233 | 0.2017 |
| 125 | 13.73 | 43.09 | 2.7258 | 2.3178 | 0.2202 |
| 150 | 7.37 | 48.24 | 3.1614 | 2.4569 | 0.2334 |
| 200 | −7.89 | 59.25 | 3.8954 | 2.6384 | 0.2507 |
| 250 | −26.00 | 70.87 | 4.4967 | 2.7459 | 0.2609 |
| 300 | −46.50 | 82.86 | 5.0038 | 2.8134 | 0.2673 |
| 350 | −69.02 | 95.08 | 5.4410 | 2.8580 | 0.2715 |
| 400 | −93.31 | 107.46 | 5.8248 | 2.8886 | 0.2744 |
| 450 | −119.16 | 119.96 | 6.1663 | 2.9105 | 0.2765 |
| 500 | −146.40 | 132.54 | 6.4739 | 2.9266 | 0.2781 |
| 600 | −204.56 | 157.86 | 7.0095 | 2.9482 | 0.2801 |
| 700 | −266.98 | 183.33 | 7.4651 | 2.9616 | 0.2814 |
| 800 | −333.05 | 208.89 | 7.8612 | 2.9704 | 0.2822 |
| 900 | −402.33 | 234.51 | 8.2114 | 2.9765 | 0.2828 |
| 1000 | −474.47 | 260.18 | 8.5252 | 2.9809 | 0.2832 |

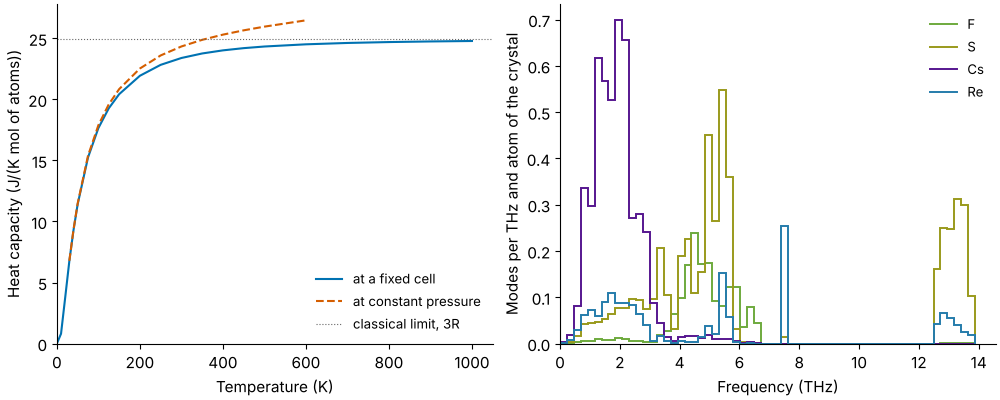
The lattice's heat capacity in S6 (left), and the density of the phonons from which it comes, divided among the elements by their shares of each mode's kinetic energy (right). The curve at constant pressure ends before the strain from warming passes 1.7% in the mean or 3% in one direction.

#### Stiffness

The cell was strained by ±0.6% in each of the six Voigt directions, with shears as engineering strains, and its atoms were relaxed each time. x, y and z are the Cartesian axes in which the conventional cell's unit vectors are a = (−1.000, 0.000, 0.000), b = (0.000, 1.000, 0.000), c = (0.277, 0.000, −0.961). Stresses are in GPa, and positive in tension.

| Strain | xx | yy | zz | yz | xz | xy | Energy (meV/atom) | Largest shift (Å) |
| --- | --- | --- | --- | --- | --- | --- | --- | --- |
| +xx | 0.222 | 0.075 | 0.142 | 0.000 | 0.013 | 0.000 | 0.123 | 0.017 |
| −xx | −0.222 | −0.079 | −0.151 | 0.000 | −0.015 | 0.000 | 0.125 | 0.022 |
| +yy | 0.076 | 0.239 | 0.074 | 0.000 | 0.000 | 0.000 | 0.134 | 0.019 |
| −yy | −0.079 | −0.248 | −0.078 | 0.000 | 0.000 | 0.000 | 0.137 | 0.019 |
| +zz | 0.143 | 0.074 | 0.230 | 0.000 | −0.013 | 0.000 | 0.128 | 0.029 |
| −zz | −0.151 | −0.078 | −0.238 | 0.000 | 0.015 | 0.000 | 0.131 | 0.027 |
| +yz | −0.001 | −0.001 | −0.001 | 0.064 | 0.000 | 0.005 | 0.037 | 0.011 |
| −yz | −0.001 | −0.001 | −0.001 | −0.064 | 0.000 | −0.005 | 0.038 | 0.011 |
| +xz | 0.013 | −0.001 | −0.015 | 0.000 | 0.090 | 0.000 | 0.052 | 0.012 |
| −xz | −0.015 | −0.001 | 0.013 | 0.000 | −0.090 | 0.000 | 0.052 | 0.012 |
| +xy | −0.001 | −0.001 | −0.001 | 0.005 | 0.000 | 0.064 | 0.038 | 0.012 |
| −xy | −0.001 | −0.001 | −0.001 | −0.005 | 0.000 | −0.064 | 0.038 | 0.011 |

Each column of the stiffness is the difference between two such stresses over 0.012. So C₁₁ = (0.222 − (−0.222))/0.012 = 37.0 GPa. Making the matrix symmetric and giving it the relaxed structure's symmetry changes no entry by more than 0.1 GPa.

| C (GPa) | xx | yy | zz | yz | xz | xy |
| --- | --- | --- | --- | --- | --- | --- |
| xx | 37.0 | 12.9 | 24.4 | 0.0 | 2.3 | 0.0 |
| yy | 12.9 | 40.6 | 12.7 | 0.0 | 0.0 | 0.0 |
| zz | 24.4 | 12.7 | 39.0 | 0.0 | −2.3 | 0.0 |
| yz | 0.0 | 0.0 | 0.0 | 10.6 | 0.0 | 0.8 |
| xz | 2.3 | 0.0 | −2.3 | 0.0 | 15.0 | 0.0 |
| xy | 0.0 | 0.0 | 0.0 | 0.8 | 0.0 | 10.6 |

Its least eigenvalue is 9.8 GPa, so it resists every strain. Its inverse is the compliance S, and one over the sum of S's upper left nine entries is the static bulk modulus under even pressure, 23.8 GPa.

#### Grüneisen parameters

The force constants were calculated again in each of the twelve strained cells. A mode with eigenvector e and angular frequency ω then has γᵢ = −⟨e|∂D/∂εᵢ|e⟩/(2ω²) = −∂ln ω/∂εᵢ, where D is the dynamical matrix, and its volume parameter is the mean of γ along x, y and z. The optical modes at Γ are these. Each tensor is given the relaxed structure's symmetry, since a supercell can have less. Modes within 0.005 THz share their mean. No separate long-range electric term is added to the phonons, so the splitting of longitudinal from transverse optical modes is missing at Γ and rough near it.

| Mode | THz | Mostly | γ xx | γ yy | γ zz | γ volume |
| --- | --- | --- | --- | --- | --- | --- |
| 4 | 0.67 | Cs 88% | −6.36 | 5.64 | 7.37 | 2.22 |
| 5 | 0.79 | Cs 90% | 3.09 | 3.81 | 4.77 | 3.89 |
| 6 | 0.80 | Cs 66% | 2.86 | 5.36 | 4.46 | 4.23 |
| 7 | 0.97 | Cs 59% | 1.82 | 2.75 | 3.56 | 2.71 |
| 8 | 1.00 | Cs 74% | 3.61 | 3.67 | 3.24 | 3.51 |
| 9 | 1.12 | Cs 91% | 3.85 | 1.62 | 3.47 | 2.98 |
| 10 | 1.21 | Cs 93% | 2.51 | 4.47 | 3.64 | 3.54 |
| 11 | 1.23 | Cs 96% | 2.32 | 2.75 | 4.49 | 3.19 |
| 12 | 1.27 | Cs 96% | 2.69 | 3.92 | 3.45 | 3.35 |
| 13 | 1.29 | Cs 84% | 3.33 | 2.93 | 3.39 | 3.22 |
| 14 | 1.32 | Cs 94% | 2.33 | 3.35 | 2.65 | 2.78 |
| 15 | 1.41 | Cs 89% | 1.87 | 2.52 | 3.57 | 2.65 |
| 16 | 1.44 | Cs 89% | 1.65 | 1.57 | 2.74 | 1.99 |
| 17 | 1.49 | Cs 97% | 2.60 | 1.47 | 3.05 | 2.37 |
| 18 | 1.56 | Cs 52% | 2.32 | 1.77 | 2.33 | 2.14 |
| 19 | 1.56 | Cs 80% | 2.32 | 1.77 | 2.33 | 2.14 |
| 20 | 1.65 | Cs 63% | 1.76 | 1.48 | 2.25 | 1.83 |
| 21 | 1.69 | Cs 40% | 2.52 | 1.69 | 2.13 | 2.12 |
| 22 | 1.77 | Cs 79% | 2.64 | 1.78 | 1.94 | 2.12 |
| 23 | 1.81 | Cs 72% | 2.47 | 2.14 | 2.20 | 2.27 |
| 24 | 1.87 | Cs 84% | 1.93 | 1.41 | 1.82 | 1.72 |
| 25 | 1.93 | Cs 84% | 1.50 | 1.57 | 2.08 | 1.71 |
| 26 | 1.94 | Cs 62% | 0.33 | 2.75 | 0.25 | 1.11 |
| 27 | 1.96 | Cs 72% | 1.08 | 2.12 | 1.28 | 1.49 |
| 28 | 1.97 | Cs 80% | 1.08 | 2.12 | 1.28 | 1.49 |
| 29 | 2.06 | Cs 85% | 1.95 | 1.14 | 2.72 | 1.94 |
| 30 | 2.08 | Cs 61% | 0.62 | 2.42 | 0.76 | 1.27 |
| 31 | 2.09 | Cs 84% | 1.90 | 0.75 | 2.18 | 1.61 |
| 32 | 2.18 | Cs 78% | 2.22 | 1.09 | 2.24 | 1.85 |
| 33 | 2.20 | Cs 75% | 0.23 | 2.76 | 0.55 | 1.18 |
| 34 | 2.24 | Cs 80% | 1.86 | 0.24 | 2.08 | 1.39 |
| 35 | 2.25 | Cs 47% | 1.49 | 1.81 | 1.46 | 1.59 |
| 36 | 2.28 | Cs 55% | 1.06 | 1.89 | 1.31 | 1.42 |
| 37 | 2.29 | Cs 81% | 2.38 | 0.77 | 1.87 | 1.68 |
| 38 | 2.41 | Cs 90% | 2.52 | 0.71 | 2.17 | 1.80 |
| 39 | 2.47 | Cs 91% | 1.87 | 0.64 | 2.28 | 1.60 |
| 40 | 2.51 | S 37% | 2.64 | 1.65 | 2.08 | 2.12 |
| 41 | 2.67 | Cs 52% | 1.88 | 1.48 | 1.50 | 1.62 |
| 42 | 2.67 | Cs 92% | 1.74 | 0.09 | 2.17 | 1.33 |
| 43 | 2.72 | Cs 68% | 1.43 | 2.47 | 2.03 | 1.98 |
| 44 | 2.75 | Cs 48% | 2.41 | 1.90 | 1.65 | 1.99 |
| 45 | 2.98 | Cs 75% | 1.62 | 1.25 | 1.63 | 1.50 |
| 46 | 3.08 | Cs 83% | 1.70 | 1.10 | 1.89 | 1.56 |
| 47 | 3.17 | S 64% | 2.19 | 1.98 | 2.04 | 2.07 |
| 48 | 3.34 | S 66% | 2.12 | 1.93 | 2.15 | 2.07 |
| 49 | 3.42 | S 52% | 2.28 | 3.26 | 2.48 | 2.67 |
| 50 | 3.51 | S 77% | 1.92 | 2.04 | 1.87 | 1.94 |
| 51 | 3.65 | F 60% | 1.84 | 3.52 | 2.19 | 2.51 |
| 52 | 4.02 | F 94% | 1.15 | 2.69 | 1.29 | 1.71 |
| 53 | 4.14 | S 92% | 0.46 | 1.11 | 0.48 | 0.69 |
| 54 | 4.22 | S 91% | 0.52 | 1.33 | 0.61 | 0.82 |
| 55 | 4.30 | F 85% | 1.33 | 2.89 | 1.94 | 2.05 |
| 56 | 4.33 | S 77% | 0.81 | 1.56 | 0.37 | 0.91 |
| 57 | 4.40 | S 66% | 0.82 | 1.85 | 0.87 | 1.18 |
| 58 | 4.41 | F 88% | 1.40 | 2.67 | 1.96 | 2.01 |
| 59 | 4.56 | F 50% | 1.15 | 2.34 | 1.31 | 1.60 |
| 60 | 4.69 | S 79% | 0.71 | 0.61 | 0.66 | 0.66 |
| 61 | 4.78 | F 64% | 0.91 | 1.72 | 0.61 | 1.08 |
| 62 | 4.88 | F 56% | 1.74 | 2.14 | 1.55 | 1.81 |
| 63 | 4.90 | S 79% | 1.08 | 0.91 | 0.79 | 0.93 |
| 64 | 4.91 | F 57% | 1.02 | 1.89 | 1.13 | 1.35 |
| 65 | 4.95 | S 55% | 1.09 | 1.43 | 1.16 | 1.23 |
| 66 | 5.03 | S 91% | 0.81 | 0.87 | 0.38 | 0.69 |
| 67 | 5.06 | S 84% | 0.60 | 1.27 | 0.55 | 0.81 |
| 68 | 5.10 | S 90% | 1.02 | 0.42 | 0.65 | 0.70 |
| 69 | 5.20 | S 62% | 0.81 | 0.98 | 0.74 | 0.85 |
| 70 | 5.36 | S 77% | 0.34 | 0.43 | 0.66 | 0.48 |
| 71 | 5.37 | S 67% | 0.38 | 0.27 | 0.02 | 0.22 |
| 72 | 5.39 | S 56% | 0.87 | 1.34 | 1.14 | 1.12 |
| 73 | 5.41 | S 77% | 0.88 | 0.71 | 0.64 | 0.74 |
| 74 | 5.44 | S 64% | 0.25 | 0.59 | 0.36 | 0.40 |
| 75 | 5.47 | S 75% | 0.52 | 0.31 | 0.43 | 0.42 |
| 76 | 5.63 | F 90% | 1.99 | 1.95 | 1.80 | 1.91 |
| 77 | 5.69 | S 79% | 0.55 | 0.53 | 0.53 | 0.54 |
| 78 | 5.69 | S 80% | 0.55 | 0.53 | 0.53 | 0.54 |
| 79 | 5.74 | S 51% | 1.04 | 1.55 | 1.08 | 1.23 |
| 80 | 5.80 | S 52% | 1.04 | 1.45 | 0.88 | 1.13 |
| 81 | 6.02 | F 66% | 1.01 | 1.86 | 1.20 | 1.36 |
| 82 | 6.48 | F 93% | 1.52 | 1.70 | 1.44 | 1.55 |
| 83 | 7.54 | Re 94% | 0.18 | 0.12 | 0.09 | 0.13 |
| 84 | 7.55 | Re 94% | 0.17 | 0.12 | 0.09 | 0.13 |
| 85 | 12.62 | S 80% | 0.49 | 0.24 | 0.42 | 0.38 |
| 86 | 12.63 | S 80% | 0.52 | 0.24 | 0.41 | 0.39 |
| 87 | 12.80 | S 79% | 0.40 | 0.13 | 0.46 | 0.33 |
| 88 | 12.82 | S 79% | 0.39 | 0.13 | 0.47 | 0.33 |
| 89 | 12.93 | S 80% | 0.40 | 0.38 | 0.33 | 0.37 |
| 90 | 12.99 | S 80% | 0.37 | 0.34 | 0.35 | 0.35 |
| 91 | 13.16 | S 94% | 0.37 | 0.20 | 0.44 | 0.34 |
| 92 | 13.17 | S 94% | 0.37 | 0.18 | 0.41 | 0.32 |
| 93 | 13.25 | S 79% | 0.27 | 0.24 | 0.36 | 0.29 |
| 94 | 13.59 | S 97% | 0.39 | 0.18 | 0.37 | 0.31 |
| 95 | 13.68 | S 97% | 0.31 | 0.18 | 0.33 | 0.27 |
| 96 | 13.86 | S 81% | 0.33 | 0.24 | 0.33 | 0.30 |

Over the whole mesh, with the branches numbered by frequency at each wave vector:

| Branch | Range (THz) | Mean γ | Its standard deviation | Heat capacity at 300 K (k) | Mostly |
| --- | --- | --- | --- | --- | --- |
| 1 | 0.13 to 0.80 | 2.88 | 1.74 | 0.999 | Cs 66% |
| 2 | 0.18 to 0.85 | 3.19 | 1.07 | 0.999 | Cs 70% |
| 3 | 0.28 to 0.92 | 3.14 | 0.78 | 0.999 | Cs 71% |
| 4 | 0.57 to 1.02 | 3.01 | 0.86 | 0.998 | Cs 74% |
| 5 | 0.66 to 1.11 | 2.68 | 0.79 | 0.998 | Cs 70% |
| 6 | 0.75 to 1.14 | 2.57 | 0.73 | 0.998 | Cs 70% |
| 7 | 0.87 to 1.18 | 2.66 | 0.53 | 0.998 | Cs 73% |
| 8 | 1.02 to 1.21 | 2.75 | 0.42 | 0.997 | Cs 80% |
| 9 | 1.11 to 1.24 | 2.62 | 0.45 | 0.997 | Cs 83% |
| 10 | 1.16 to 1.29 | 2.42 | 0.47 | 0.997 | Cs 82% |
| 11 | 1.20 to 1.36 | 2.43 | 0.48 | 0.996 | Cs 84% |
| 12 | 1.25 to 1.41 | 2.36 | 0.42 | 0.996 | Cs 83% |
| 13 | 1.27 to 1.46 | 2.31 | 0.33 | 0.996 | Cs 81% |
| 14 | 1.33 to 1.51 | 2.30 | 0.27 | 0.996 | Cs 83% |
| 15 | 1.34 to 1.56 | 2.28 | 0.23 | 0.996 | Cs 83% |
| 16 | 1.40 to 1.59 | 2.27 | 0.23 | 0.995 | Cs 82% |
| 17 | 1.43 to 1.64 | 2.18 | 0.21 | 0.995 | Cs 82% |
| 18 | 1.46 to 1.67 | 2.06 | 0.16 | 0.995 | Cs 80% |
| 19 | 1.50 to 1.70 | 2.05 | 0.15 | 0.994 | Cs 71% |
| 20 | 1.59 to 1.73 | 2.01 | 0.17 | 0.994 | Cs 71% |
| 21 | 1.63 to 1.76 | 2.00 | 0.17 | 0.994 | Cs 70% |
| 22 | 1.67 to 1.79 | 1.98 | 0.20 | 0.994 | Cs 74% |
| 23 | 1.74 to 1.84 | 1.90 | 0.23 | 0.993 | Cs 77% |
| 24 | 1.80 to 1.92 | 1.78 | 0.16 | 0.993 | Cs 78% |
| 25 | 1.84 to 1.96 | 1.73 | 0.20 | 0.992 | Cs 78% |
| 26 | 1.88 to 2.01 | 1.65 | 0.23 | 0.992 | Cs 79% |
| 27 | 1.91 to 2.03 | 1.63 | 0.22 | 0.992 | Cs 77% |
| 28 | 1.94 to 2.06 | 1.67 | 0.16 | 0.992 | Cs 79% |
| 29 | 1.98 to 2.09 | 1.65 | 0.15 | 0.991 | Cs 83% |
| 30 | 2.02 to 2.13 | 1.62 | 0.17 | 0.991 | Cs 81% |
| 31 | 2.05 to 2.15 | 1.65 | 0.20 | 0.991 | Cs 82% |
| 32 | 2.07 to 2.20 | 1.66 | 0.20 | 0.990 | Cs 81% |
| 33 | 2.12 to 2.23 | 1.71 | 0.16 | 0.990 | Cs 80% |
| 34 | 2.16 to 2.27 | 1.65 | 0.12 | 0.990 | Cs 79% |
| 35 | 2.20 to 2.29 | 1.59 | 0.10 | 0.989 | Cs 79% |
| 36 | 2.24 to 2.36 | 1.69 | 0.12 | 0.989 | Cs 76% |
| 37 | 2.28 to 2.39 | 1.71 | 0.10 | 0.989 | Cs 73% |
| 38 | 2.31 to 2.44 | 1.77 | 0.08 | 0.988 | Cs 67% |
| 39 | 2.40 to 2.53 | 1.79 | 0.11 | 0.987 | Cs 46% |
| 40 | 2.48 to 2.59 | 1.78 | 0.20 | 0.986 | Cs 49% |
| 41 | 2.51 to 2.65 | 1.90 | 0.22 | 0.986 | Cs 47% |
| 42 | 2.63 to 2.72 | 1.68 | 0.20 | 0.985 | Cs 76% |
| 43 | 2.71 to 2.80 | 1.60 | 0.18 | 0.984 | Cs 81% |
| 44 | 2.75 to 2.89 | 1.76 | 0.10 | 0.983 | Cs 46% |
| 45 | 2.86 to 2.98 | 1.54 | 0.05 | 0.982 | Cs 77% |
| 46 | 2.94 to 3.08 | 1.50 | 0.05 | 0.981 | Cs 80% |
| 47 | 3.10 to 3.24 | 2.06 | 0.06 | 0.979 | S 66% |
| 48 | 3.25 to 3.36 | 2.13 | 0.07 | 0.977 | S 72% |
| 49 | 3.36 to 3.48 | 2.03 | 0.17 | 0.975 | S 71% |
| 50 | 3.41 to 3.53 | 1.75 | 0.08 | 0.974 | S 82% |
| 51 | 3.65 to 3.92 | 2.31 | 0.60 | 0.970 | F 64% |
| 52 | 3.97 to 4.09 | 1.34 | 0.45 | 0.966 | F 48% |
| 53 | 4.04 to 4.13 | 0.90 | 0.14 | 0.965 | S 80% |
| 54 | 4.13 to 4.23 | 1.08 | 0.22 | 0.963 | S 67% |
| 55 | 4.23 to 4.33 | 1.36 | 0.43 | 0.962 | F 48% |
| 56 | 4.30 to 4.37 | 1.27 | 0.34 | 0.961 | S 53% |
| 57 | 4.36 to 4.45 | 1.50 | 0.26 | 0.960 | F 56% |
| 58 | 4.42 to 4.53 | 1.62 | 0.20 | 0.959 | F 63% |
| 59 | 4.51 to 4.62 | 1.67 | 0.24 | 0.957 | F 73% |
| 60 | 4.60 to 4.73 | 1.11 | 0.37 | 0.955 | F 47% |
| 61 | 4.67 to 4.84 | 1.15 | 0.26 | 0.953 | F 56% |
| 62 | 4.77 to 4.90 | 1.26 | 0.17 | 0.951 | S 54% |
| 63 | 4.85 to 4.95 | 1.04 | 0.20 | 0.950 | S 56% |
| 64 | 4.93 to 4.99 | 0.93 | 0.25 | 0.949 | S 69% |
| 65 | 4.96 to 5.03 | 0.92 | 0.25 | 0.949 | S 72% |
| 66 | 5.00 to 5.05 | 0.88 | 0.19 | 0.948 | S 74% |
| 67 | 5.03 to 5.12 | 0.98 | 0.21 | 0.947 | S 63% |
| 68 | 5.10 to 5.19 | 0.87 | 0.20 | 0.945 | S 72% |
| 69 | 5.15 to 5.26 | 0.99 | 0.24 | 0.944 | S 62% |
| 70 | 5.27 to 5.38 | 0.83 | 0.21 | 0.942 | S 70% |
| 71 | 5.33 to 5.39 | 0.84 | 0.35 | 0.941 | S 65% |
| 72 | 5.38 to 5.42 | 0.44 | 0.14 | 0.940 | S 66% |
| 73 | 5.40 to 5.44 | 0.60 | 0.11 | 0.940 | S 69% |
| 74 | 5.43 to 5.48 | 0.54 | 0.13 | 0.939 | S 68% |
| 75 | 5.47 to 5.52 | 0.58 | 0.22 | 0.938 | S 75% |
| 76 | 5.52 to 5.65 | 0.90 | 0.36 | 0.936 | S 68% |
| 77 | 5.54 to 5.68 | 1.04 | 0.31 | 0.935 | S 62% |
| 78 | 5.67 to 5.74 | 0.87 | 0.28 | 0.933 | S 66% |
| 79 | 5.70 to 5.77 | 0.73 | 0.16 | 0.933 | S 73% |
| 80 | 5.71 to 5.86 | 1.26 | 0.40 | 0.932 | F 47% |
| 81 | 5.88 to 6.16 | 1.70 | 0.07 | 0.927 | F 84% |
| 82 | 6.24 to 6.58 | 1.57 | 0.05 | 0.916 | F 92% |
| 83 | 7.53 to 7.55 | 0.12 | 0.00 | 0.887 | Re 94% |
| 84 | 7.53 to 7.55 | 0.12 | 0.00 | 0.887 | Re 95% |
| 85 | 12.51 to 12.76 | 0.38 | 0.01 | 0.719 | S 79% |
| 86 | 12.55 to 12.80 | 0.39 | 0.01 | 0.717 | S 80% |
| 87 | 12.80 to 12.95 | 0.34 | 0.02 | 0.711 | S 79% |
| 88 | 12.82 to 13.05 | 0.34 | 0.01 | 0.709 | S 79% |
| 89 | 12.92 to 13.12 | 0.34 | 0.01 | 0.705 | S 80% |
| 90 | 12.97 to 13.21 | 0.34 | 0.01 | 0.702 | S 84% |
| 91 | 13.16 to 13.28 | 0.32 | 0.01 | 0.698 | S 88% |
| 92 | 13.18 to 13.39 | 0.32 | 0.01 | 0.696 | S 88% |
| 93 | 13.27 to 13.53 | 0.33 | 0.01 | 0.691 | S 89% |
| 94 | 13.38 to 13.59 | 0.32 | 0.01 | 0.687 | S 91% |
| 95 | 13.57 to 13.75 | 0.30 | 0.01 | 0.683 | S 92% |
| 96 | 13.61 to 13.88 | 0.29 | 0.01 | 0.680 | S 88% |

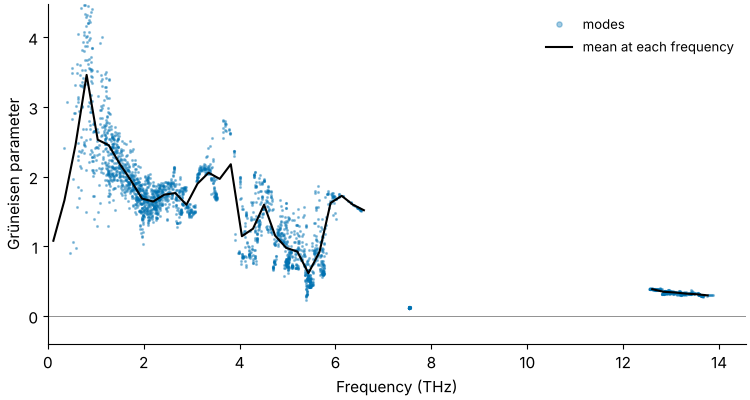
The volume Grüneisen parameters of 2,500 modes of S6 picked at random from the mesh, of which 12 lie outside the plot. A positive one softens as the crystal swells. Modes with a negative one hold 0.1% of the heat capacity at 300 K.

#### Expansion to first order

Warming at a fixed cell builds up a thermal pressure, positive in compression, whose slope with temperature is Σ c·γᵢ/V over the modes, where c is a mode's heat capacity. Letting the cell yield turns that into α = S·Σ c·γ/V. At 300 K, Cv = 2.8134 k per atom and V = 29.603 Å³ per atom, so Cv/V = 1.3122 MPa/K.

| Direction | γ, weighted by heat capacity | Thermal pressure's slope (MPa/K) | α (10⁻⁶/K) |
| --- | --- | --- | --- |
| xx | 1.355 | 1.779 | 11.43 |
| yy | 1.636 | 2.147 | 38.31 |
| zz | 1.613 | 2.117 | 34.96 |
| yz | 0.000 | 0.000 | 0.00 |
| xz | 0.003 | 0.004 | 3.91 |
| xy | 0.000 | 0.000 | 0.00 |

The first three add up to a volume coefficient of 84.7×10⁻⁶/K, and the shears are engineering strains. The tensor's principal values are 11.3, 35.1, 38.3×10⁻⁶/K. Zero-point motion alone swells the static cell by 0.61% in volume. The heat capacity at constant pressure adds T·V·α·C·α, which is 0.1136 k per atom at 300 K.

| T (K) | γ = αBV/Cv | α along a (10⁻⁶/K) | along b | along c | α volume | Volume over the static one (%) | Cp (J/(K mol of atoms)) |
| --- | --- | --- | --- | --- | --- | --- | --- |
| 30 | 2.182 | −0.57 | 15.44 | 17.24 | 34.69 | 0.651 | 6.776 |
| 40 | 2.064 | 1.48 | 19.90 | 20.86 | 45.07 | 0.691 | 9.320 |
| 50 | 1.975 | 3.23 | 23.45 | 23.36 | 52.96 | 0.740 | 11.466 |
| 75 | 1.831 | 6.28 | 29.43 | 27.00 | 65.66 | 0.890 | 15.390 |
| 100 | 1.748 | 8.03 | 32.77 | 28.84 | 72.56 | 1.064 | 17.887 |
| 125 | 1.691 | 9.11 | 34.72 | 29.91 | 76.63 | 1.250 | 19.595 |
| 150 | 1.649 | 9.82 | 35.92 | 30.60 | 79.22 | 1.445 | 20.843 |
| 200 | 1.593 | 10.67 | 37.25 | 31.41 | 82.20 | 1.850 | 22.531 |
| 250 | 1.560 | 11.14 | 37.93 | 31.85 | 83.77 | 2.265 | 23.601 |
| 300 | 1.540 | 11.42 | 38.31 | 32.12 | 84.70 | 2.687 | 24.337 |
| 350 | 1.526 | 11.61 | 38.55 | 32.29 | 85.29 | 3.112 | 24.879 |
| 400 | 1.517 | 11.73 | 38.71 | 32.41 | 85.69 | 3.539 | 25.305 |
| 450 | 1.510 | 11.81 | 38.82 | 32.49 | 85.96 | 3.968 | 25.657 |
| 500 | 1.506 | 11.88 | 38.90 | 32.55 | 86.16 | 4.399 | 25.961 |
| 600 | 1.499 | 11.96 | 39.01 | 32.63 | 86.43 | 5.262 | 26.477 |

Under 30 K the mesh is too coarse for the few modes that count. By 700 K the strain from warming has passed 1.7% in the mean or 3% in one direction, and a theory of first order gives no value.

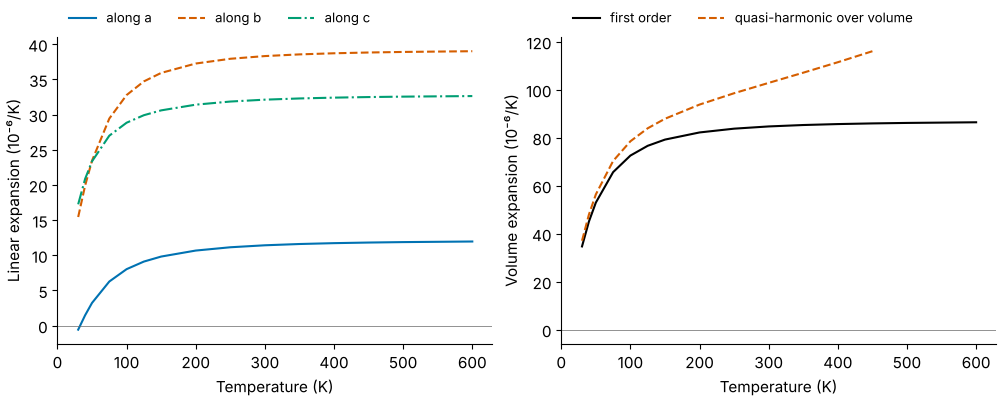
The coefficients of thermal expansion of S6, along the conventional cell's axes to first order (left) and of its volume (right). The first-order curves end before the strain from warming passes 1.7% in the mean or 3% in one direction. The quasi-harmonic curve ends where its least free energy leaves the volumes in the fit, or at 1,000 K.

#### The quasi-harmonic approximation over volume

At each of these volumes the cell's shape and the atoms were relaxed in the static potential, and the phonons were calculated again. Energies are in meV per atom, the static one being measured from the static minimum.

| Change (%) | Volume (Å³/atom) | Static energy | Static pressure (GPa) | Lowest mode (THz) | Mean (THz) | Phonons' free energy at 0 K | 300 K | 600 K | 900 K | In the fit |
| --- | --- | --- | --- | --- | --- | --- | --- | --- | --- | --- |
| −3.5 | 28.567 | 2.95 | 0.952 | 0.14 | 4.643 | 28.81 | −42.28 | −196.31 | −390.00 | yes |
| −2.0 | 29.011 | 0.93 | 0.514 | 0.14 | 4.571 | 28.36 | −44.13 | −199.93 | −395.41 | yes |
| −1.0 | 29.307 | 0.23 | 0.247 | 0.14 | 4.526 | 28.08 | −45.31 | −202.22 | −398.84 | yes |
| 0.0 | 29.603 | 0.00 | 0.000 | 0.14 | 4.482 | 27.80 | −46.50 | −204.56 | −402.33 | yes |
| 1.0 | 29.899 | 0.22 | −0.230 | 0.14 | 4.439 | 27.54 | −47.68 | −206.88 | −405.79 | yes |
| 2.0 | 30.195 | 0.84 | −0.441 | 0.13 | 4.398 | 27.28 | −48.88 | −209.22 | −409.29 | yes |
| 3.5 | 30.639 | 2.47 | −0.727 | 0.13 | 4.339 | 26.92 | −50.67 | −212.74 | −414.56 | yes |
| 5.0 | 31.083 | 4.83 | −0.975 | 0.13 | 4.285 | 26.58 | −52.38 | −216.10 | −419.58 | yes |
| 7.0 | 31.675 | 7.91 | −0.988 | 0.13 | 4.265 | 26.46 | −53.18 | −217.70 | −421.98 | no |
| 9.5 | 32.415 | 13.01 | −1.215 | 0.33i | 4.196 | 26.03 | −55.26 | −221.59 | −427.59 | no |

Modes that are imaginary or under 0.1 THz are left out of the sums, and take their entropy with them. So the fit uses the longest run of volumes round the static one in which a real lowest mode keeps a third of its frequency, the share that is left out changes by under 0.05%, the cell relaxed, and the results lie on smooth curves.

The static energy is fitted by a third-order Birch–Murnaghan curve, which gives the calculated pressures within 0.01 GPa, and the phonons' free energy by a parabola, which misses it at 300 K by at most 0.027 meV per atom. Their sum F is least at the equilibrium volume. There B = V·∂²F/∂V², α = (∂s/∂V)/B with s the entropy, and Cp = Cv + T·V·B·α².

| T (K) | Volume (Å³/atom) | B (GPa) | α volume (10⁻⁶/K) | The same to first order | Cp (J/(K mol of atoms)) |
| --- | --- | --- | --- | --- | --- |
| 0 | 29.7834 | 23.3 | 0.0 | 0.0 | 0.000 |
| 50 | 29.8256 | 23.0 | 56.4 | 53.0 | 11.578 |
| 75 | 29.8734 | 22.7 | 70.3 | 65.7 | 15.503 |
| 100 | 29.9294 | 22.4 | 78.5 | 72.6 | 17.998 |
| 125 | 29.9904 | 22.0 | 83.9 | 76.6 | 19.708 |
| 150 | 30.0546 | 21.7 | 87.9 | 79.2 | 20.962 |
| 200 | 30.1917 | 21.0 | 93.8 | 82.2 | 22.677 |
| 250 | 30.3376 | 20.3 | 98.5 | 83.8 | 23.791 |
| 300 | 30.4905 | 19.6 | 102.9 | 84.7 | 24.587 |
| 350 | 30.6509 | 18.9 | 107.1 | 85.3 | 25.210 |
| 400 | 30.8189 | 18.2 | 111.5 | 85.7 | 25.738 |
| 450 | 30.9944 | 17.5 | 116.1 | 86.0 | 26.215 |

By 500 K the least free energy has left the volumes in the fit, and no value is given.

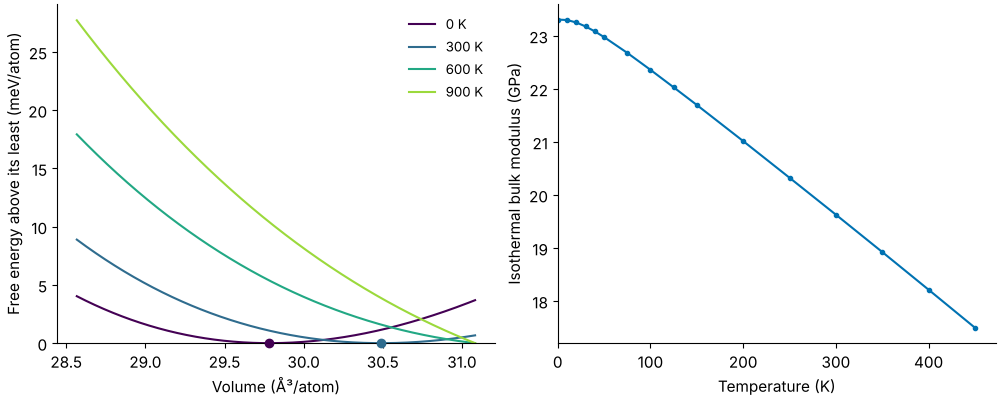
The fitted quasi-harmonic free energy of S6 against volume, each curve measured from its own lowest value, with a dot on each minimum that lies inside the range (left). The bulk modulus is the curvature at the minimum (right).

#### Error bars

The first-order calculation was repeated with a supercell of 608 atoms, a mesh of 8×8×4 and strains of ±1.0%. Its lowest mode is 0.14 THz. At 300 K the two runs give the following.

| Run | α along a (10⁻⁶/K) | along b | along c | α volume | γ = αBV/Cv | Static B (GPa) | Cp (J/(K mol of atoms)) | Entropy (J/(K mol of atoms)) |
| --- | --- | --- | --- | --- | --- | --- | --- | --- |
| Main | 11.42 | 38.31 | 32.12 | 84.70 | 1.54 | 23.85 | 24.34 | 41.60 |
| Repeated | 15.58 | 37.36 | 30.39 | 85.18 | 1.55 | 23.85 | 24.33 | 41.61 |

The fit over volume was repeated without an outer volume.

| Fit | B (GPa) | α volume (10⁻⁶/K) |
| --- | --- | --- |
| All volumes | 19.63 | 102.86 |
| Without the smallest | 19.43 | 104.06 |
| Without the largest | 19.60 | 103.90 |

The potential was tested against r²SCAN+rVV10 in a cell of 32 atoms of S6, at rest and with every atom moved at random by about 0.06 Å along each axis, one way and then the opposite way. The part of the forces that changes sign is harmonic, and the part that keeps its sign is anharmonic.

| Part | DFT's rms force (eV/Å) | The potential's over DFT's, by least squares | Rms miss |
| --- | --- | --- | --- |
| Harmonic | 1.0284 | 0.99 | 2% |
| Anharmonic | 0.2608 | 0.99 | 1% |

Scaling each set of constants to match DFT gives a further row. The expansion goes as the cubic constants over the square of the harmonic ones, γ as their plain ratio, B as the harmonic ones, and the entropy as −1.5R times their logarithm.

| Value | Source | Arithmetic | Change |
| --- | --- | --- | --- |
| Volume expansion, first order (10⁻⁶/K) | supercell, mesh and strain | 85.18 − 84.70 | 0.48 |
| Volume expansion, first order (10⁻⁶/K) | the two theories | 102.86 − 84.70 | 18.16 |
| Volume expansion, first order (10⁻⁶/K) | the potential against DFT | 84.70 × (0.99²/0.99 − 1) | −0.85 |
| Volume expansion, quasi-harmonic over volume (10⁻⁶/K) | the two theories | 84.70 − 102.86 | −18.16 |
| Volume expansion, quasi-harmonic over volume (10⁻⁶/K) | the fit's range | 104.06 − 102.86 | 1.20 |
| Volume expansion, quasi-harmonic over volume (10⁻⁶/K) | the potential against DFT | 102.86 × (0.99²/0.99 − 1) | −1.03 |
| Grüneisen parameter, αBV/Cv | supercell, mesh and strain | 1.55 − 1.54 | 0.01 |
| Grüneisen parameter, αBV/Cv | the two theories | 18.16 × 0.0182, which is BV/Cv in 10⁶ K | 0.33 |
| Grüneisen parameter, αBV/Cv | the potential against DFT | 1.54 × (0.99/0.99 − 1) | 0.00 |
| Cp (J/(K mol of atoms)) | supercell, mesh and strain | 24.33 − 24.34 | −0.01 |
| Cp (J/(K mol of atoms)) | the expansion's bar | 2 × 18.19/84.70 × 0.94, which is Cp − Cv | 0.40 |
| Vibrational entropy (J/(K mol of atoms)) | supercell, mesh and strain | 41.61 − 41.60 | 0.01 |
| Vibrational entropy (J/(K mol of atoms)) | the potential against DFT | 1.5R × ln 0.99 | −0.13 |
| Static bulk modulus (GPa) | supercell, mesh and strain | 23.85 − 23.85 | 0.00 |
| Static bulk modulus (GPa) | the potential against DFT | 23.85 × (1/0.99 − 1) | 0.24 |
| Bulk modulus, quasi-harmonic over volume (GPa) | the fit's range | 19.43 − 19.63 | −0.20 |
| Bulk modulus, quasi-harmonic over volume (GPa) | the potential against DFT | 19.63 × (1/0.99 − 1) | 0.20 |

A value's bar is the root of the sum of the squares of its changes, and at least one in the last place that is printed.

### The polymorph's values

| At 300 K | Value | Error bar | The bar covers |
| --- | --- | --- | --- |
| Volume expansion, first order (10⁻⁶/K) | 84.7 | ±18.2 | supercell, mesh and strain; the two theories; the potential against DFT |
| Volume expansion, quasi-harmonic over volume (10⁻⁶/K) | 102.9 | ±18.2 | the two theories; the fit's range; the potential against DFT |
| Grüneisen parameter, αBV/Cv | 1.54 | ±0.33 | supercell, mesh and strain; the two theories; the potential against DFT |
| Cp (J/(K mol of atoms)) | 24.34 | ±0.40 | supercell, mesh and strain; the expansion's bar |
| Vibrational entropy (J/(K mol of atoms)) | 41.60 | ±0.13 | supercell, mesh and strain; the potential against DFT |
| Static bulk modulus (GPa) | 23.8 | ±0.2 | supercell, mesh and strain; the potential against DFT |
| Bulk modulus, quasi-harmonic over volume (GPa) | 19.6 | ±0.3 | the fit's range; the potential against DFT |
| Cp (J/(g K)) | 0.278 | ±0.005 | supercell, mesh and strain; the expansion's bar |
| Debye temperature of the hot limit, from the mean square frequency (K) | 359 | not calculated | nothing |

The linear expansion of S6 at 300 K, to first order and in 10⁻⁶/K, is:

| Run | Along a | Along b | Along c | Least principal value | Middle | Greatest |
| --- | --- | --- | --- | --- | --- | --- |
| Main | 11.4 | 38.3 | 32.1 | 11.3 | 35.1 | 38.3 |
| Repeated with other settings | 15.6 | 37.4 | 30.4 | 15.5 | 32.3 | 37.4 |

As a test, six supercells were drawn from the harmonic phonons' own distribution of displacements, with zero-point motion. This is the rms force that the harmonic constants miss in them, as a share of the whole, at the first of 100, 300 and 600 K where it passes 40%. The test's supercell is smaller than the phonons', and has harmonic constants of its own. A large share need not shift an element's mean frequency much.

| T (K) | All atoms of S6 | F | S | Cs | Re |
| --- | --- | --- | --- | --- | --- |
| 600 | 37% | 56% | 39% | 49% | 25% |

No bar covers anharmonicity beyond the quasi-harmonic level or the functional's error. The test against DFT enters only as overall ratios of the forces in a fixed cell, and strains nothing, so the potential's error can be far over these bars, most of all in the bulk modulus. For F in S6 56% of the rms force isn't harmonic at 600 K, so that element's motion is rough from there. No separate long-range electric term is added to the phonons, so the splitting of longitudinal from transverse optical modes is missing at Γ and rough near it. Values above room temperature assume that the phase survives.

## Thermal conductivity of the lattice of polymorph S6

The phonons here are calculated in the learned interatomic potential that was used for the structure search.

Phonons carry heat in two ways. Each mode travels as a particle until it is scattered, which gives κ = Σ c·v·v·τ/V from its heat capacity c, group velocity v and lifetime τ. Where branches lie closer together than their widths, heat also passes between them like a wave. That second part, the coherence, comes from the terms of the Green–Kubo formula that join two different branches at one wave vector, each weighted by a Lorentzian of their difference in frequency with the sum of their widths. It is negligible in simple crystals, but its share grows with temperature, and it can dominate in large or soft cells. Both need the modes' widths, and so the cubic part of the energy.

### Polymorph S6

The structure (32 atoms in the primitive cell) is at rest in the potential, and its harmonic constants come from a supercell of 1440 atoms.

#### How anharmonic it is

Six supercells were drawn at each temperature from the harmonic phonons' own distribution of displacements, with zero-point motion and without modes under 0.3 THz. The measure is the rms of the force that the harmonic constants miss, over the rms of the whole force. The test's supercell is smaller than the phonons', and has harmonic constants of its own. Perturbation theory is taken here to be rough where that passes 0.4.

| T (K) | All atoms | F | S | Cs | Re |
| --- | --- | --- | --- | --- | --- |
| 100 | 0.143 | 0.229 | 0.143 | 0.232 | 0.126 |
| 300 | 0.236 | 0.374 | 0.239 | 0.360 | 0.170 |
| 600 | 0.365 | 0.556 | 0.390 | 0.491 | 0.249 |

#### Third-order force constants

Each atom of the primitive cell was moved by ±0.03 Å along each axis, together with each atom within 6.80 Å of it, in a supercell of 128 atoms. That took 52,416 supercells. From the force F on a third atom, Φ = −[F(+,+) − F(+,−) − F(−,+) + F(−,−)]/(4h²), where h is the step. The constants were kept for the 32,978 ordered sets of three atoms, the first in the primitive cell, that all lie within that range of one another. They should not depend on the order of the three, and averaging over the orders changed them by 0.53%. They should also sum to zero over any one atom, since moving the whole crystal costs nothing. The cut-off breaks that rule slightly, and restoring it changed them by 0.36%.

#### Widths

A mode decays into two others, or merges with one, at a rate given by the golden rule, and its width is that rate over 2π. The sum runs over a mesh of 168 wave vectors, of which 52 are distinct, with tetrahedra for the conservation of energy. Natural isotopes add a width that doesn't depend on temperature. Widths here are full widths in THz, and a lifetime is τ = 1/(2π × width). These are the optical modes at Γ. The rule fails for a mode that is wider than its frequency, and overstates the isotopes' width in a flat branch. No separate long-range electric term is added to the phonons, so the splitting of longitudinal from transverse optical modes is missing at Γ and rough near it.

| Mode | THz | Width at 100 K | 300 K | 600 K | From isotopes | Lifetime at 300 K (ps) |
| --- | --- | --- | --- | --- | --- | --- |
| 4 | 0.67 | 0.0420 | 0.1308 | 0.2625 | 0.0000 | 1.22 |
| 5 | 0.79 | 0.0280 | 0.0903 | 0.1819 | 0.0000 | 1.76 |
| 6 | 0.80 | 0.0196 | 0.0716 | 0.1463 | 0.0000 | 2.22 |
| 7 | 0.97 | 0.0154 | 0.0500 | 0.1007 | 0.0000 | 3.19 |
| 8 | 1.00 | 0.0167 | 0.0544 | 0.1098 | 0.0000 | 2.92 |
| 9 | 1.12 | 0.0206 | 0.0670 | 0.1352 | 0.0000 | 2.37 |
| 10 | 1.21 | 0.0212 | 0.0730 | 0.1480 | 0.0000 | 2.18 |
| 11 | 1.23 | 0.0260 | 0.0859 | 0.1736 | 0.0000 | 1.85 |
| 12 | 1.27 | 0.0177 | 0.0602 | 0.1221 | 0.0000 | 2.64 |
| 13 | 1.29 | 0.0174 | 0.0562 | 0.1133 | 0.0000 | 2.83 |
| 14 | 1.32 | 0.0183 | 0.0633 | 0.1285 | 0.0000 | 2.51 |
| 15 | 1.41 | 0.0249 | 0.0803 | 0.1617 | 0.0000 | 1.98 |
| 16 | 1.44 | 0.0235 | 0.0755 | 0.1520 | 0.0000 | 2.11 |
| 17 | 1.49 | 0.0203 | 0.0652 | 0.1313 | 0.0000 | 2.44 |
| 18 | 1.56 | 0.0300 | 0.0958 | 0.1929 | 0.0000 | 1.66 |
| 19 | 1.56 | 0.0475 | 0.1458 | 0.2923 | 0.0000 | 1.09 |
| 20 | 1.65 | 0.0160 | 0.0506 | 0.1017 | 0.0000 | 3.15 |
| 21 | 1.69 | 0.0237 | 0.0751 | 0.1510 | 0.0000 | 2.12 |
| 22 | 1.77 | 0.0284 | 0.0889 | 0.1786 | 0.0000 | 1.79 |
| 23 | 1.81 | 0.0330 | 0.1015 | 0.2035 | 0.0000 | 1.57 |
| 24 | 1.87 | 0.0151 | 0.0482 | 0.0971 | 0.0000 | 3.30 |
| 25 | 1.93 | 0.0191 | 0.0609 | 0.1225 | 0.0000 | 2.61 |
| 26 | 1.94 | 0.0210 | 0.0663 | 0.1333 | 0.0000 | 2.40 |
| 27 | 1.96 | 0.0281 | 0.0874 | 0.1754 | 0.0000 | 1.82 |
| 28 | 1.97 | 0.0327 | 0.1038 | 0.2090 | 0.0000 | 1.53 |
| 29 | 2.06 | 0.0211 | 0.0670 | 0.1349 | 0.0000 | 2.37 |
| 30 | 2.08 | 0.0224 | 0.0716 | 0.1443 | 0.0000 | 2.22 |
| 31 | 2.09 | 0.0283 | 0.0905 | 0.1822 | 0.0000 | 1.76 |
| 32 | 2.18 | 0.0248 | 0.0795 | 0.1601 | 0.0000 | 2.00 |
| 33 | 2.20 | 0.0195 | 0.0620 | 0.1248 | 0.0000 | 2.57 |
| 34 | 2.24 | 0.0335 | 0.1062 | 0.2138 | 0.0000 | 1.50 |
| 35 | 2.25 | 0.0258 | 0.0827 | 0.1667 | 0.0001 | 1.92 |
| 36 | 2.28 | 0.0294 | 0.0937 | 0.1887 | 0.0000 | 1.70 |
| 37 | 2.29 | 0.0399 | 0.1272 | 0.2561 | 0.0000 | 1.25 |
| 38 | 2.41 | 0.0365 | 0.1168 | 0.2353 | 0.0000 | 1.36 |
| 39 | 2.47 | 0.0301 | 0.0930 | 0.1867 | 0.0000 | 1.71 |
| 40 | 2.51 | 0.0520 | 0.1624 | 0.3262 | 0.0001 | 0.979 |
| 41 | 2.67 | 0.0516 | 0.1628 | 0.3274 | 0.0001 | 0.977 |
| 42 | 2.67 | 0.0490 | 0.1517 | 0.3044 | 0.0000 | 1.05 |
| 43 | 2.72 | 0.0556 | 0.1745 | 0.3507 | 0.0000 | 0.912 |
| 44 | 2.75 | 0.0490 | 0.1546 | 0.3110 | 0.0001 | 1.03 |
| 45 | 2.98 | 0.0510 | 0.1591 | 0.3195 | 0.0000 | 1.00 |
| 46 | 3.08 | 0.0652 | 0.2000 | 0.4010 | 0.0000 | 0.796 |
| 47 | 3.17 | 0.0999 | 0.3106 | 0.6238 | 0.0019 | 0.509 |
| 48 | 3.34 | 0.1135 | 0.3509 | 0.7042 | 0.0014 | 0.452 |
| 49 | 3.42 | 0.1408 | 0.4376 | 0.8786 | 0.0012 | 0.363 |
| 50 | 3.51 | 0.1343 | 0.4173 | 0.8380 | 0.0056 | 0.376 |
| 51 | 3.65 | 0.1758 | 0.5453 | 1.0946 | 0.0001 | 0.292 |
| 52 | 4.02 | 0.1900 | 0.5948 | 1.1950 | 0.0000 | 0.268 |
| 53 | 4.14 | 0.0706 | 0.2105 | 0.4208 | 0.0000 | 0.756 |
| 54 | 4.22 | 0.0908 | 0.2670 | 0.5330 | 0.0090 | 0.577 |
| 55 | 4.30 | 0.1459 | 0.4654 | 0.9370 | 0.0001 | 0.342 |
| 56 | 4.33 | 0.0886 | 0.2624 | 0.5243 | 0.0023 | 0.601 |
| 57 | 4.40 | 0.1008 | 0.2999 | 0.5997 | 0.0042 | 0.523 |
| 58 | 4.41 | 0.1379 | 0.4444 | 0.8959 | 0.0001 | 0.358 |
| 59 | 4.56 | 0.1152 | 0.3378 | 0.6742 | 0.0008 | 0.470 |
| 60 | 4.69 | 0.0723 | 0.2127 | 0.4249 | 0.0061 | 0.727 |
| 61 | 4.78 | 0.1137 | 0.3273 | 0.6519 | 0.0003 | 0.486 |
| 62 | 4.88 | 0.1335 | 0.4065 | 0.8147 | 0.0021 | 0.390 |
| 63 | 4.90 | 0.0659 | 0.1890 | 0.3763 | 0.0007 | 0.839 |
| 64 | 4.91 | 0.1168 | 0.3380 | 0.6737 | 0.0009 | 0.470 |
| 65 | 4.95 | 0.0766 | 0.2263 | 0.4521 | 0.0040 | 0.691 |
| 66 | 5.03 | 0.0478 | 0.1358 | 0.2701 | 0.0070 | 1.11 |
| 67 | 5.06 | 0.0655 | 0.1847 | 0.3672 | 0.0033 | 0.846 |
| 68 | 5.10 | 0.0774 | 0.2148 | 0.4265 | 0.0128 | 0.699 |
| 69 | 5.20 | 0.1073 | 0.2990 | 0.5935 | 0.0019 | 0.529 |
| 70 | 5.36 | 0.0397 | 0.1101 | 0.2190 | 0.0102 | 1.32 |
| 71 | 5.37 | 0.0254 | 0.0715 | 0.1421 | 0.0094 | 1.97 |
| 72 | 5.39 | 0.0917 | 0.2555 | 0.5073 | 0.0028 | 0.616 |
| 73 | 5.41 | 0.0729 | 0.2019 | 0.4008 | 0.0117 | 0.745 |
| 74 | 5.44 | 0.0389 | 0.1098 | 0.2183 | 0.0062 | 1.37 |
| 75 | 5.47 | 0.0337 | 0.0932 | 0.1852 | 0.0062 | 1.60 |
| 76 | 5.63 | 0.1171 | 0.3524 | 0.7053 | 0.0002 | 0.451 |
| 77 | 5.69 | 0.0522 | 0.1420 | 0.2813 | 0.0041 | 1.09 |
| 78 | 5.69 | 0.0433 | 0.1236 | 0.2472 | 0.0029 | 1.26 |
| 79 | 5.74 | 0.2215 | 0.6075 | 1.2037 | 0.0138 | 0.256 |
| 80 | 5.80 | 0.1613 | 0.4440 | 0.8801 | 0.0033 | 0.356 |
| 81 | 6.02 | 0.2712 | 0.7416 | 1.4688 | 0.0001 | 0.215 |
| 82 | 6.48 | 0.1991 | 0.5381 | 1.0643 | 0.0000 | 0.296 |
| 83 | 7.54 | 0.0085 | 0.0330 | 0.0694 | 0.1226 | 1.02 |
| 84 | 7.55 | 0.0078 | 0.0289 | 0.0604 | 0.0358 | 2.46 |
| 85 | 12.62 | 0.0044 | 0.0130 | 0.0259 | 0.0317 | 3.57 |
| 86 | 12.63 | 0.0077 | 0.0195 | 0.0383 | 0.0336 | 3.00 |
| 87 | 12.80 | 0.0028 | 0.0092 | 0.0185 | 0.0072 | 9.75 |
| 88 | 12.82 | 0.0037 | 0.0109 | 0.0218 | 0.0234 | 4.64 |
| 89 | 12.93 | 0.0056 | 0.0144 | 0.0283 | 0.0224 | 4.33 |
| 90 | 12.99 | 0.0040 | 0.0104 | 0.0206 | 0.0374 | 3.33 |
| 91 | 13.16 | 0.0036 | 0.0086 | 0.0166 | 0.0317 | 3.95 |
| 92 | 13.17 | 0.0119 | 0.0248 | 0.0473 | 0.0354 | 2.64 |
| 93 | 13.25 | 0.0011 | 0.0032 | 0.0063 | 0.0544 | 2.77 |
| 94 | 13.59 | 0.0030 | 0.0082 | 0.0161 | 0.2045 | 0.748 |
| 95 | 13.68 | 0.0042 | 0.0114 | 0.0224 | 0.0363 | 3.34 |
| 96 | 13.86 | 0.0067 | 0.0177 | 0.0348 | 0.0025 | 7.86 |

Over the whole mesh at 300 K, with the branches numbered by frequency and the means weighted by heat capacity:

| Branch | Mean THz | Heat capacity (kJ/(m³ K)) | Mean speed (km/s) | Mean width (THz) | Particle conductivity (mW/(m K)) |
| --- | --- | --- | --- | --- | --- |
| 1 | 0.61 | 14.5 | 0.937 | 0.0457 | 43.3 |
| 2 | 0.70 | 14.5 | 0.822 | 0.0459 | 45.1 |
| 3 | 0.79 | 14.5 | 0.687 | 0.0533 | 31.0 |
| 4 | 0.86 | 14.6 | 0.512 | 0.0622 | 6.6 |
| 5 | 0.93 | 14.5 | 0.548 | 0.0533 | 8.0 |
| 6 | 1.00 | 14.5 | 0.596 | 0.0524 | 8.4 |
| 7 | 1.07 | 14.5 | 0.528 | 0.0539 | 7.9 |
| 8 | 1.15 | 14.5 | 0.333 | 0.0575 | 1.9 |
| 9 | 1.19 | 14.5 | 0.314 | 0.0578 | 1.9 |
| 10 | 1.24 | 14.5 | 0.275 | 0.0577 | 1.4 |
| 11 | 1.29 | 14.5 | 0.314 | 0.0598 | 1.8 |
| 12 | 1.33 | 14.5 | 0.297 | 0.0615 | 1.5 |
| 13 | 1.37 | 14.5 | 0.269 | 0.0650 | 1.1 |
| 14 | 1.41 | 14.5 | 0.291 | 0.0660 | 1.3 |
| 15 | 1.45 | 14.5 | 0.340 | 0.0694 | 1.6 |
| 16 | 1.48 | 14.5 | 0.390 | 0.0724 | 2.2 |
| 17 | 1.52 | 14.5 | 0.333 | 0.0737 | 1.5 |
| 18 | 1.56 | 14.5 | 0.428 | 0.0835 | 2.3 |
| 19 | 1.61 | 14.5 | 0.374 | 0.0814 | 1.6 |
| 20 | 1.66 | 14.5 | 0.281 | 0.0712 | 1.0 |
| 21 | 1.70 | 14.5 | 0.259 | 0.0731 | 0.9 |
| 22 | 1.75 | 14.5 | 0.260 | 0.0766 | 0.9 |
| 23 | 1.80 | 14.5 | 0.240 | 0.0786 | 0.7 |
| 24 | 1.85 | 14.5 | 0.224 | 0.0699 | 0.7 |
| 25 | 1.89 | 14.5 | 0.226 | 0.0701 | 0.7 |
| 26 | 1.93 | 14.5 | 0.246 | 0.0716 | 0.8 |
| 27 | 1.96 | 14.5 | 0.178 | 0.0783 | 0.4 |
| 28 | 2.00 | 14.5 | 0.222 | 0.0836 | 0.6 |
| 29 | 2.03 | 14.4 | 0.189 | 0.0774 | 0.4 |
| 30 | 2.06 | 14.4 | 0.186 | 0.0781 | 0.4 |
| 31 | 2.10 | 14.4 | 0.195 | 0.0792 | 0.4 |
| 32 | 2.13 | 14.4 | 0.224 | 0.0838 | 0.6 |
| 33 | 2.18 | 14.4 | 0.219 | 0.0926 | 0.5 |
| 34 | 2.21 | 14.4 | 0.187 | 0.1038 | 0.3 |
| 35 | 2.25 | 14.4 | 0.165 | 0.1084 | 0.2 |
| 36 | 2.29 | 14.4 | 0.201 | 0.1195 | 0.3 |
| 37 | 2.32 | 14.4 | 0.239 | 0.1201 | 0.5 |
| 38 | 2.37 | 14.4 | 0.228 | 0.1282 | 0.4 |
| 39 | 2.47 | 14.4 | 0.217 | 0.1302 | 0.3 |
| 40 | 2.54 | 14.4 | 0.180 | 0.1536 | 0.2 |
| 41 | 2.60 | 14.4 | 0.202 | 0.1560 | 0.3 |
| 42 | 2.68 | 14.4 | 0.187 | 0.1627 | 0.2 |
| 43 | 2.75 | 14.3 | 0.147 | 0.1686 | 0.1 |
| 44 | 2.82 | 14.3 | 0.162 | 0.1915 | 0.1 |
| 45 | 2.92 | 14.3 | 0.170 | 0.1482 | 0.2 |
| 46 | 3.00 | 14.3 | 0.229 | 0.1764 | 0.3 |
| 47 | 3.16 | 14.3 | 0.178 | 0.2941 | 0.1 |
| 48 | 3.29 | 14.2 | 0.170 | 0.3549 | 0.1 |
| 49 | 3.43 | 14.2 | 0.174 | 0.3449 | 0.1 |
| 50 | 3.49 | 14.2 | 0.143 | 0.4007 | 0.1 |
| 51 | 3.79 | 14.1 | 0.380 | 0.5068 | 0.3 |
| 52 | 4.02 | 14.1 | 0.369 | 0.3979 | 0.4 |
| 53 | 4.09 | 14.1 | 0.246 | 0.2796 | 0.2 |
| 54 | 4.19 | 14.0 | 0.315 | 0.3170 | 0.3 |
| 55 | 4.27 | 14.0 | 0.215 | 0.3359 | 0.1 |
| 56 | 4.34 | 14.0 | 0.251 | 0.3190 | 0.2 |
| 57 | 4.40 | 14.0 | 0.327 | 0.3662 | 0.3 |
| 58 | 4.47 | 14.0 | 0.278 | 0.3572 | 0.2 |
| 59 | 4.56 | 13.9 | 0.416 | 0.3531 | 0.4 |
| 60 | 4.68 | 13.9 | 0.315 | 0.3067 | 0.3 |
| 61 | 4.75 | 13.9 | 0.263 | 0.3152 | 0.2 |
| 62 | 4.85 | 13.9 | 0.226 | 0.2988 | 0.2 |
| 63 | 4.91 | 13.8 | 0.178 | 0.3053 | 0.1 |
| 64 | 4.96 | 13.8 | 0.106 | 0.2320 | 0.0 |
| 65 | 4.99 | 13.8 | 0.106 | 0.2042 | 0.1 |
| 66 | 5.02 | 13.8 | 0.138 | 0.1916 | 0.1 |
| 67 | 5.07 | 13.8 | 0.193 | 0.2676 | 0.1 |
| 68 | 5.15 | 13.8 | 0.220 | 0.2381 | 0.2 |
| 69 | 5.21 | 13.8 | 0.234 | 0.2770 | 0.2 |
| 70 | 5.32 | 13.7 | 0.201 | 0.2047 | 0.2 |
| 71 | 5.36 | 13.7 | 0.175 | 0.1893 | 0.1 |
| 72 | 5.40 | 13.7 | 0.074 | 0.1243 | 0.0 |
| 73 | 5.42 | 13.7 | 0.061 | 0.1555 | 0.0 |
| 74 | 5.46 | 13.7 | 0.067 | 0.1527 | 0.0 |
| 75 | 5.50 | 13.7 | 0.111 | 0.1607 | 0.1 |
| 76 | 5.58 | 13.6 | 0.221 | 0.2516 | 0.2 |
| 77 | 5.61 | 13.6 | 0.224 | 0.3150 | 0.2 |
| 78 | 5.71 | 13.6 | 0.180 | 0.2966 | 0.1 |
| 79 | 5.74 | 13.6 | 0.147 | 0.2394 | 0.1 |
| 80 | 5.79 | 13.6 | 0.334 | 0.4912 | 0.2 |
| 81 | 6.00 | 13.5 | 0.547 | 0.7580 | 0.4 |
| 82 | 6.42 | 13.4 | 0.467 | 0.5720 | 0.3 |
| 83 | 7.53 | 12.9 | 0.029 | 0.1004 | 0.0 |
| 84 | 7.54 | 12.9 | 0.025 | 0.1017 | 0.0 |
| 85 | 12.63 | 10.5 | 0.351 | 0.0478 | 1.7 |
| 86 | 12.69 | 10.5 | 0.375 | 0.0479 | 1.9 |
| 87 | 12.86 | 10.4 | 0.290 | 0.0488 | 1.1 |
| 88 | 12.91 | 10.3 | 0.379 | 0.0537 | 1.9 |
| 89 | 13.02 | 10.3 | 0.470 | 0.0402 | 4.0 |
| 90 | 13.11 | 10.2 | 0.508 | 0.0428 | 5.9 |
| 91 | 13.21 | 10.2 | 0.313 | 0.0653 | 1.8 |
| 92 | 13.26 | 10.1 | 0.310 | 0.0855 | 3.1 |
| 93 | 13.42 | 10.1 | 0.546 | 0.0340 | 6.0 |
| 94 | 13.52 | 10.0 | 0.375 | 0.0830 | 3.4 |
| 95 | 13.62 | 10.0 | 0.234 | 0.1271 | 1.2 |
| 96 | 13.70 | 9.9 | 0.395 | 0.0741 | 3.4 |

The heat capacity comes to 1.31 MJ/(m³ K), and the last column to 0.225 W/(m K). The mean mode moves at 0.28 km/s and has a width of 0.17 THz, against a mean spacing between branches of 13.88/96 = 0.14 THz. Weighted by the particle conductivity, the median speed is 1.24 km/s, the median lifetime 5.4 ps and the median mean free path 6.2 nm.

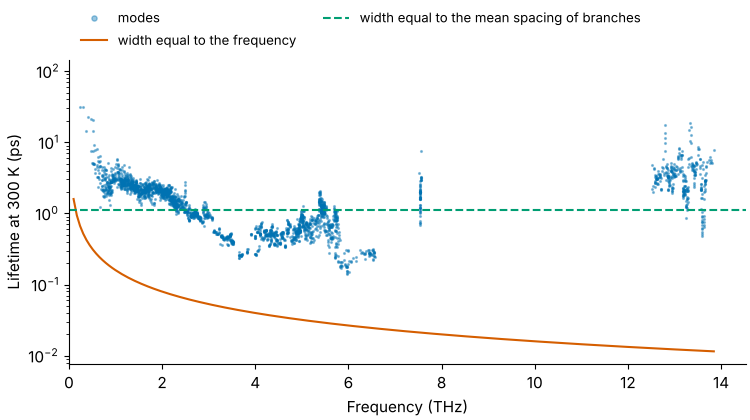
The lifetimes at 300 K of 2,500 modes of S6, picked at random from the mesh's distinct wave vectors. Modes below the dashed line overlap their neighbours, as do some above it where branches crowd. Below the solid line a mode would hardly oscillate, and none of those drawn lies there.

#### The conductivity

Conductivities are in W/(m K). x, y and z are the Cartesian axes in which the conventional cell's unit vectors are a = (−1.000, 0.000, 0.000), b = (0.000, 1.000, 0.000), c = (0.277, 0.000, −0.961).

| T (K) | xx | yy | zz | yz | xz | xy | Mean as particles | Mean between branches | Mean in total | Width ÷ frequency, capped at 100%, mean by heat capacity |
| --- | --- | --- | --- | --- | --- | --- | --- | --- | --- | --- |
| 50 | 1.383 | 1.745 | 1.114 | 0.000 | −0.119 | 0.000 | 1.368 | 0.046 | 1.414 | 0.8% |
| 100 | 0.659 | 0.880 | 0.554 | 0.000 | −0.062 | 0.000 | 0.603 | 0.094 | 0.697 | 1.8% |
| 150 | 0.481 | 0.664 | 0.421 | 0.000 | −0.052 | 0.000 | 0.403 | 0.119 | 0.522 | 2.6% |
| 200 | 0.404 | 0.569 | 0.367 | 0.000 | −0.050 | 0.000 | 0.312 | 0.134 | 0.447 | 3.5% |
| 300 | 0.334 | 0.474 | 0.318 | 0.000 | −0.049 | 0.000 | 0.225 | 0.150 | 0.375 | 5.1% |
| 400 | 0.299 | 0.422 | 0.293 | 0.000 | −0.047 | 0.000 | 0.179 | 0.159 | 0.338 | 6.7% |
| 500 | 0.278 | 0.386 | 0.278 | 0.000 | −0.045 | 0.000 | 0.151 | 0.163 | 0.314 | 8.3% |
| 600 | 0.264 | 0.360 | 0.267 | 0.000 | −0.043 | 0.000 | 0.131 | 0.166 | 0.297 | 9.9% |
| 750 | 0.250 | 0.331 | 0.255 | 0.000 | −0.041 | 0.000 | 0.109 | 0.169 | 0.279 | 12.3% |
| 900 | 0.240 | 0.310 | 0.247 | 0.000 | −0.038 | 0.000 | 0.094 | 0.171 | 0.265 | 14.7% |

At 300 K the principal values are 0.276, 0.375 and 0.474, and the terms between branches give 40% of the mean. From 300 to 600 K the mean goes as T to the power −0.34, where particles with a classical heat capacity would give −1. The value at 50 K hangs on few modes, and is the least sure.

With the heat capacity C, the mean conductivity gives the diffusivity κ/C, which sets how fast a change of temperature spreads, and the effusivity √(κC), which sets how much heat a surface takes up.

| T (K) | κ (W/(m K)) | C (MJ/(m³ K)) | Diffusivity (mm²/s) | Effusivity (W √s/(m² K)) |
| --- | --- | --- | --- | --- |
| 100 | 0.697 | 0.990 | 0.704 | 830 |
| 300 | 0.375 | 1.31 | 0.286 | 700 |
| 600 | 0.297 | 1.37 | 0.216 | 640 |

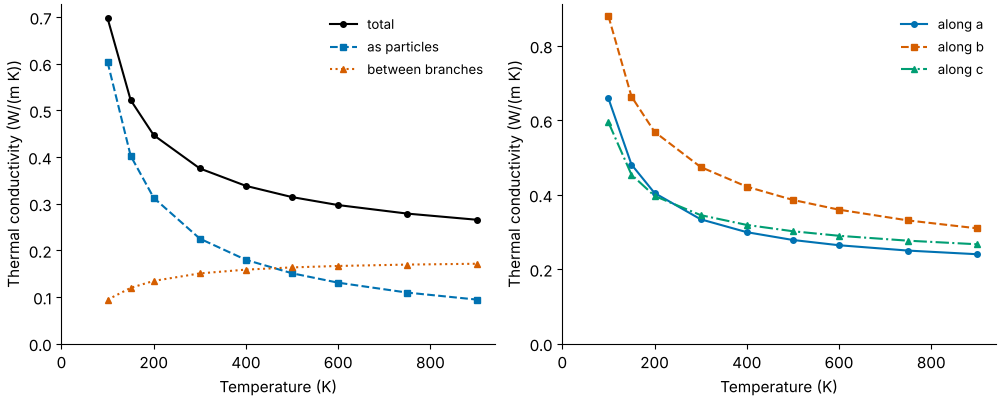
The lattice's thermal conductivity of S6, from the first run (on a mesh, with Lorentzian lines), as the mean over directions with its two parts (left), and in total along the conventional cell's axes (right).

#### Which phonons carry it

| Frequency (THz) | Particle conductivity at 300 K (mW/(m K)) |
| --- | --- |
| 0.00 to 0.69 | 109.9 |
| 0.69 to 1.39 | 50.1 |
| 1.39 to 2.08 | 18.0 |
| 2.08 to 2.78 | 4.5 |
| 2.78 to 3.47 | 0.9 |
| 3.47 to 4.17 | 1.0 |
| 4.17 to 4.86 | 2.1 |
| 4.86 to 5.55 | 1.4 |
| 5.55 to 6.25 | 1.2 |
| 6.25 to 6.94 | 0.3 |
| 6.94 to 7.64 | 0.0 |
| 7.64 to 8.33 | 0.0 |
| 8.33 to 9.03 | 0.0 |
| 9.03 to 9.72 | 0.0 |
| 9.72 to 10.41 | 0.0 |
| 10.41 to 11.11 | 0.0 |
| 11.11 to 11.80 | 0.0 |
| 11.80 to 12.50 | 0.0 |
| 12.50 to 13.19 | 17.5 |
| 13.19 to 13.89 | 18.1 |

| Mean free path up to (nm) | Share of the particle conductivity |
| --- | --- |
| 0.12 | 0.5% |
| 0.24 | 2.6% |
| 0.48 | 5.4% |
| 0.96 | 11.6% |
| 1.9 | 23.7% |
| 3.9 | 38.4% |
| 7.7 | 55.3% |
| 15 | 69.5% |
| 31 | 81.7% |

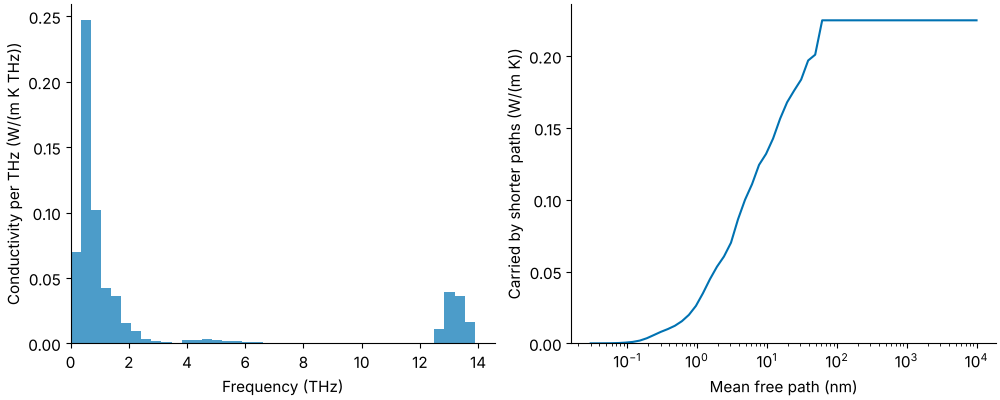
Which phonons of S6 carry the particle part of the conductivity at 300 K, by frequency (left) and accumulated over mean free path (right). Half of it comes from under 0.7 THz, and half from paths shorter than 6.2 nm.

Walls a distance L apart add a rate of about v/L to each mode. This is the mean conductivity with them, taking the terms between branches as unchanged, beside that of an isotopically pure crystal.

| T (K) | Large crystal | L = 10 nm | L = 30 nm | L = 100 nm | L = 1,000 nm | No isotopes |
| --- | --- | --- | --- | --- | --- | --- |
| 100 | 0.697 | 0.303 | 0.412 | 0.532 | 0.668 | unbounded in this theory |
| 300 | 0.375 | 0.280 | 0.319 | 0.350 | 0.372 | unbounded in this theory |
| 600 | 0.297 | 0.257 | 0.277 | 0.289 | 0.296 | unbounded in this theory |

#### Convergence

At 300 K, as means over directions in W/(m K):

| Run | Wave vectors | Range of the constants (Å) | As particles | Between branches | Total |
| --- | --- | --- | --- | --- | --- |
| Main | 168 | 6.80 | 0.225 | 0.150 | 0.375 |
| Coarser mesh | 60 | 6.80 | 0.197 | 0.156 | 0.353 |
| Coarser mesh and shorter range | 60 | 5.57 | 0.209 | 0.156 | 0.365 |

The bar below also uses the test against r²SCAN+rVV10 that was made for the thermal expansion, in which the potential's harmonic forces were 0.99 times DFT's, and its anharmonic ones 0.99 times.

The runs' differences give an error bar on the mean at 300 K. Where the finer mesh gives more, what a mesh misses is taken to go as its spacing. The particle part goes as the harmonic constants to the power 3.5, over the square of the cubic ones, and the coherence roughly as the root of the harmonic ones. Scaling each set to match DFT's forces gives the last two rows.

| Source | Arithmetic | Change (W/(m K)) |
| --- | --- | --- |
| Mesh, carried on to an endless one | (0.375 − 0.353)/(∛(168/60) − 1) | 0.054 |
| Range of the constants | 0.365 − 0.353 | 0.012 |
| The potential against DFT, in the particle part | 0.225 × (0.99²/0.99^3.5 − 1) | 0.003 |
| The potential against DFT, in the coherence | 0.150 × (1/√0.99 − 1) | 0.001 |

The root of the sum of their squares is 0.055 W/(m K).

A finite mesh misses the longest sound waves, and relaxation times treat collisions that keep the crystal momentum as if they resisted the flow. Both tend to make the value too low, and leaving out four-phonon scattering and defects makes it too high.

### The polymorph's values

At 300 K the mean is 0.38 ± 0.06 W/(m K). That bar is the mean's alone, and covers the mesh and the range of the third-order constants, and the potential's difference from DFT. It doesn't cover the harmonic supercell's size, four-phonon scattering, the shift of frequencies with temperature or defects, which may matter more.

At 300 K S6 conducts 0.334, 0.474 and 0.345 W/(m K) along its conventional axes a, b and c. Half of its particle part comes from mean free paths under 6.2 nm, and grains of 30 nm would bring the mean down to 0.319 W/(m K).

For F in S6 56% of the rms force isn't harmonic at 600 K, so that element's motion is rough from there. No separate long-range electric term is added to the phonons, so the splitting of longitudinal from transverse optical modes is missing at Γ and rough near it. The values are for a perfect crystal, and assume that the phase survives at each temperature.



## Inelastic neutron scattering of polymorph S6

The phonons here are calculated in the learned interatomic potential that was used for the structure search.

A neutron that creates a phonon loses that phonon's energy, so the scattering at each momentum transfer Q maps the spectrum. For one mode of angular frequency ω and eigenvector e, the strength is |Σ b·exp(−Q·U·Q/2)·(Q·e)/√m|²·(n + 1)·ħ/(2ω). Σ runs over the primitive cell's N atoms, b is the natural element's coherent scattering length in pymatgen's table, U the atom's mean square displacement, m its mass and n the mode's occupation. The dynamical matrix is taken at Q with the atoms' positions in its phases, so e already holds the phase factor through which the atoms interfere. S(Q, E) is the sum of the strengths in an energy bin, averaged over the directions of Q, and divided by N and by the bin's width. Modes under 0.1 THz are left out.

### Polymorph S6

The phonons are the learned potential's, from a supercell of 1440 atoms. In each of 40 shells of Q, 0.25 1/Å thick, 100 vectors were drawn at random. The table gives S(Q, E) in thousandths of fm² per meV and atom, averaged over ranges of Q in 1/Å. Empty rows are skipped. Below the optical modes the scattering comes from few of the vectors, and is the least sure. Warming fills the low modes, but its thermal factor also weakens every one-phonon line, so the warm spectrum can lie under the cold one at high energies.

| Energy (meV) | 20 K, Q 0 to 2 | 20 K, Q 2 to 4 | 20 K, Q 4 to 6 | 20 K, Q 6 to 8 | 20 K, Q 8 to 10 | 300 K, Q 2 to 10 |
| --- | --- | --- | --- | --- | --- | --- |
| 0.0 to 1.5 | 0.7 | 17.4 | 39.3 | 55.6 | 91.3 | 259.6 |
| 1.5 to 3.0 | 2.9 | 36.1 | 87.1 | 144.3 | 189.3 | 428.6 |
| 3.0 to 4.5 | 6.0 | 57.7 | 136.3 | 266.0 | 388.8 | 544.8 |
| 4.5 to 6.0 | 7.4 | 59.1 | 142.1 | 275.7 | 419.2 | 438.1 |
| 6.0 to 7.5 | 5.3 | 48.1 | 111.6 | 215.5 | 318.5 | 307.9 |
| 7.5 to 9.0 | 4.7 | 41.1 | 107.7 | 187.0 | 296.9 | 230.1 |
| 9.0 to 10.4 | 3.5 | 28.0 | 71.7 | 125.0 | 196.1 | 140.1 |
| 10.4 to 11.9 | 2.1 | 16.2 | 40.0 | 81.9 | 112.7 | 77.2 |
| 11.9 to 13.4 | 1.0 | 7.8 | 20.2 | 37.1 | 55.2 | 30.3 |
| 13.4 to 14.9 | 1.3 | 9.9 | 22.8 | 41.2 | 60.1 | 31.8 |
| 14.9 to 16.4 | 1.7 | 9.3 | 24.1 | 38.1 | 53.8 | 25.0 |
| 16.4 to 17.9 | 4.0 | 23.6 | 59.3 | 97.3 | 137.5 | 63.1 |
| 17.9 to 19.4 | 5.3 | 33.8 | 84.1 | 146.7 | 187.3 | 85.6 |
| 19.4 to 20.9 | 4.5 | 29.4 | 71.4 | 121.3 | 173.4 | 74.3 |
| 20.9 to 22.4 | 2.7 | 19.9 | 45.8 | 79.2 | 120.1 | 48.8 |
| 22.4 to 23.9 | 2.6 | 21.5 | 51.3 | 92.4 | 131.7 | 56.1 |
| 23.9 to 25.4 | 1.8 | 10.7 | 27.7 | 44.5 | 60.7 | 25.0 |
| 25.4 to 26.9 | 1.0 | 5.8 | 15.5 | 24.5 | 31.2 | 13.0 |
| 26.9 to 28.4 | 0.3 | 1.8 | 4.9 | 7.2 | 11.8 | 4.2 |
| 29.8 to 31.3 | 0.8 | 3.4 | 10.6 | 20.3 | 29.5 | 13.0 |
| 50.7 to 52.2 | 0.2 | 0.5 | 1.9 | 2.6 | 4.6 | 1.4 |
| 52.2 to 53.7 | 0.5 | 2.2 | 7.8 | 12.1 | 18.1 | 5.8 |
| 53.7 to 55.2 | 0.5 | 2.2 | 7.3 | 12.7 | 17.2 | 5.5 |
| 55.2 to 56.7 | 0.4 | 2.0 | 5.8 | 10.5 | 14.8 | 4.5 |
| 56.7 to 58.2 | 0.1 | 0.3 | 0.9 | 1.4 | 1.9 | 0.6 |

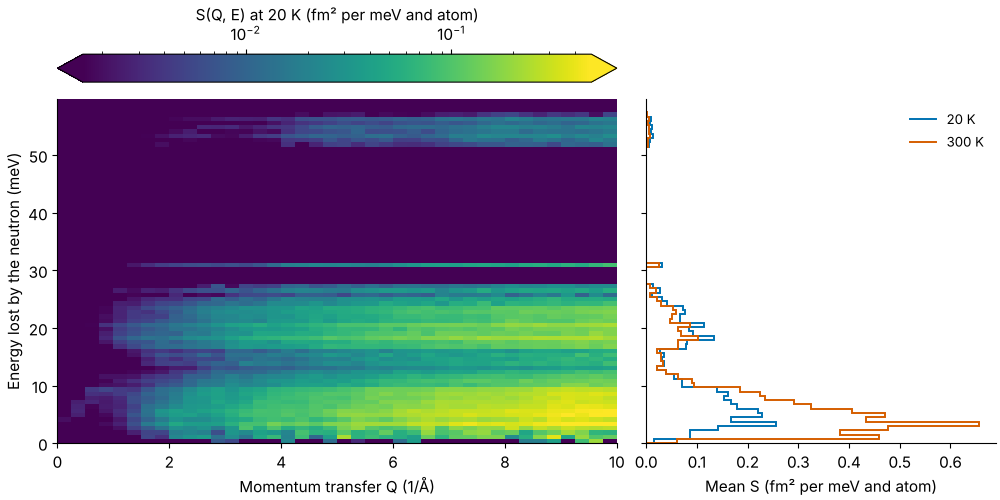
The coherent one-phonon scattering by a powder of S6 at 20 K (left, on a logarithmic scale), and its mean over Q from 2 to 10 1/Å at two temperatures (right). The speckle comes from sampling 100 vectors in each shell of Q.

These are the peaks of the mean spectrum at 20 K. A peak is a bin, 0.75 meV wide, that stands over three combined standard errors above the dip between it and any higher one. The search starts after the first bin that lies wholly above 0.1 THz, and at most the ten highest are listed.

| Energy (meV) | THz | S (fm² per meV and atom) | Standard error of S over ten batches of directions |
| --- | --- | --- | --- |
| 3.4 | 0.81 | 0.2565 | ±0.0051 |
| 4.8 | 1.17 | 0.2279 | ±0.0040 |
| 8.6 | 2.07 | 0.1622 | ±0.0015 |
| 15.3 | 3.70 | 0.0358 | ±0.0018 |
| 18.3 | 4.42 | 0.1344 | ±0.0028 |
| 20.5 | 4.96 | 0.1134 | ±0.0014 |
| 22.8 | 5.50 | 0.0763 | ±0.0017 |
| 26.5 | 6.40 | 0.0274 | ±0.0012 |
| 31.0 | 7.49 | 0.0319 | ±0.0012 |
| 53.3 | 12.90 | 0.0125 | ±0.0004 |

### Limits

As a test, six supercells were drawn from the harmonic phonons' own distribution of displacements, with zero-point motion. This is the rms force that the harmonic constants miss in them, as a share of the whole, at the first of 100, 300 and 600 K where it passes 40%. The test's supercell is smaller than the phonons', and has harmonic constants of its own. A large share need not shift an element's mean frequency much.

| T (K) | All atoms of S6 | F | S | Cs | Re |
| --- | --- | --- | --- | --- | --- |
| 600 | 37% | 56% | 39% | 49% | 25% |

The bars cover the sampling alone. Incoherent scattering, absorption, scattering by several phonons and the modes' widths are left out, as is which Q and E an instrument can reach. For F in S6 56% of the rms force isn't harmonic at 600 K, so that element's motion is rough from there. No separate long-range electric term is added to the phonons, so the splitting of longitudinal from transverse optical modes is missing at Γ and rough near it.

## Powder patterns and thermal motion of polymorph S6

DFT here is VASP in r²SCAN+rVV10.

The phonons here are calculated in the learned interatomic potential that was used for the structure search.

A powder pattern is how a laboratory would recognise the phase. The lines' places follow from the cell by Bragg's law, λ = 2d sin θ, and their strengths from the structure factor F = Σ f·exp(−2π² g·U·g)·exp(2πi g·r), summed over the atoms. Here g is the reciprocal vector of length 1/d, r an atom's place, U its tensor of mean square displacements, and f its scattering strength. For X-rays f starts at the atomic number and falls with sin θ/λ, and for neutrons it's a fixed length, which doesn't grow with the atomic number. Both come from standard tables for neutral, natural atoms. The wavelength is set to λ = 1.5406 Å (copper Kα₁) throughout.

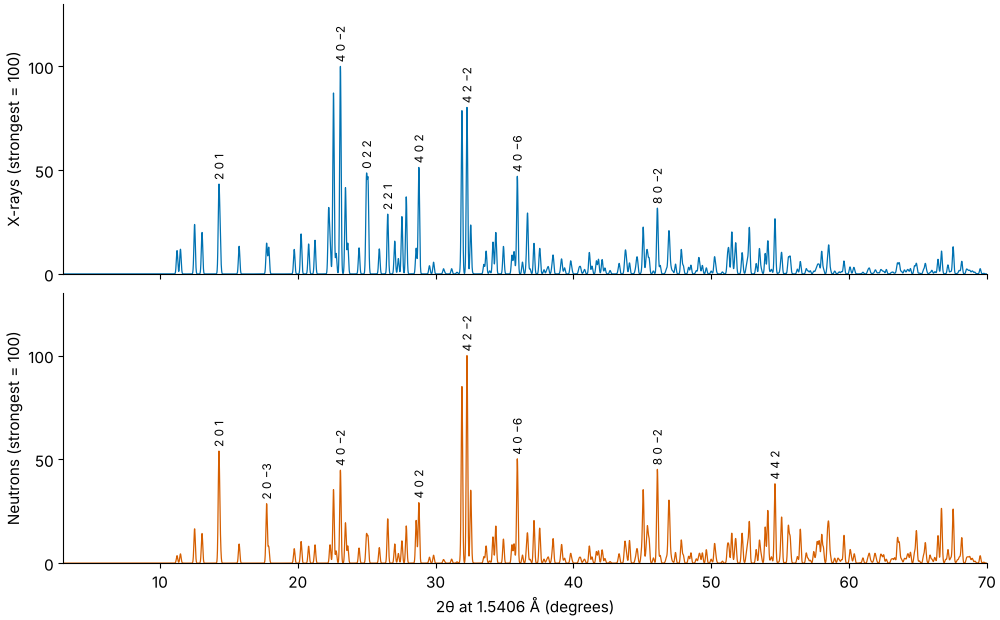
The calculated powder pattern of S6, for X-rays (top) and neutrons (bottom). Lines are given a full width of 0.12°, and some strong peaks are labelled, in the conventional cell of S6, by the reflection that adds the most at their top.

### Polymorph S6

DFT's static cell, in Cm, has a = 15.689, b = 7.892 and c = 16.183 Å, with α = 90.0°, β = 106.0° and γ = 90.0°. The thermal strain comes from the learned potential's phonons in twelve strained cells. To first order it is the elastic compliance times Σ E·γ/V, where E is a mode's energy with its zero-point part, γ its Grüneisen tensor and V the volume. At 300 K that gives 0.39%, 1.21% and 1.01% along a, b and c. The cell then has a = 15.749, b = 7.987 and c = 16.346 Å, with α = 90.0°, β = 105.8° and γ = 90.0°, which is 2.7% larger in volume. The fractional coordinates are left as DFT's.

#### Thermal motion

An atom of mass m has U = Σ E·e·e*/(m·ω²), averaged over the mesh's wave vectors and summed over the branches, where E is a mode's energy with its zero-point part and e the atom's part of its eigenvector. These come from the learned potential's harmonic phonons, on a mesh of 10×10×4. A finite mesh misses a little of the longest waves' motion. At 300 K the distinct sites have the following, in Å², with B = 8π²U for the mean.

| Element and Wyckoff letter | x | y | z | Least U | Middle | Greatest | Mean U | B |
| --- | --- | --- | --- | --- | --- | --- | --- | --- |
| F b | 0.3625 | 0.2510 | 0.4862 | 0.0208 | 0.0255 | 0.0273 | 0.0245 | 1.94 |
| F b | 0.1085 | 0.7503 | 0.9853 | 0.0193 | 0.0260 | 0.0315 | 0.0256 | 2.02 |
| S b | 0.4000 | 0.2298 | 0.0554 | 0.0137 | 0.0212 | 0.0403 | 0.0251 | 1.98 |
| S b | 0.3123 | 0.2164 | 0.2472 | 0.0132 | 0.0228 | 0.0273 | 0.0211 | 1.67 |
| S b | 0.0502 | 0.2829 | 0.2727 | 0.0129 | 0.0190 | 0.0225 | 0.0181 | 1.43 |
| S b | 0.1491 | 0.2216 | 0.5550 | 0.0131 | 0.0240 | 0.0301 | 0.0224 | 1.77 |
| S b | 0.0576 | 0.7817 | 0.7458 | 0.0131 | 0.0230 | 0.0268 | 0.0209 | 1.65 |
| S b | 0.2960 | 0.2185 | 0.7734 | 0.0122 | 0.0188 | 0.0200 | 0.0170 | 1.34 |
| Cs a | 0.2262 | 0.0000 | 0.3983 | 0.0206 | 0.0211 | 0.0220 | 0.0212 | 1.67 |
| Cs a | 0.1030 | 0.0000 | 0.1285 | 0.0183 | 0.0198 | 0.0324 | 0.0235 | 1.86 |
| Cs a | 0.2314 | 0.5000 | 0.3999 | 0.0146 | 0.0235 | 0.0490 | 0.0290 | 2.29 |
| Cs a | 0.1571 | 0.5000 | 0.1242 | 0.0184 | 0.0207 | 0.0482 | 0.0291 | 2.30 |
| Cs a | 0.4667 | 0.5000 | 0.4073 | 0.0200 | 0.0202 | 0.0346 | 0.0249 | 1.97 |
| Cs a | 0.4805 | 0.0000 | 0.4384 | 0.0176 | 0.0206 | 0.0266 | 0.0216 | 1.71 |
| Cs a | 0.4793 | 0.0000 | 0.9029 | 0.0156 | 0.0212 | 0.0371 | 0.0246 | 1.95 |
| Cs a | 0.3579 | 0.5000 | 0.6270 | 0.0189 | 0.0198 | 0.0374 | 0.0254 | 2.00 |
| Cs a | 0.4681 | 0.5000 | 0.8988 | 0.0195 | 0.0225 | 0.0262 | 0.0227 | 1.79 |
| Cs a | 0.3926 | 0.0000 | 0.6285 | 0.0176 | 0.0209 | 0.0316 | 0.0234 | 1.84 |
| Cs a | 0.2189 | 0.0000 | 0.9379 | 0.0181 | 0.0189 | 0.0233 | 0.0201 | 1.59 |
| Cs a | 0.2124 | 0.5000 | 0.9000 | 0.0188 | 0.0217 | 0.0474 | 0.0293 | 2.32 |
| Re b | 0.4185 | 0.1481 | 0.1891 | 0.0107 | 0.0119 | 0.0129 | 0.0118 | 0.93 |
| Re b | 0.1648 | 0.1481 | 0.6891 | 0.0102 | 0.0112 | 0.0133 | 0.0116 | 0.91 |

| T (K) | Mean U of F | Mean U of S | Mean U of Cs | Mean U of Re |
| --- | --- | --- | --- | --- |
| 0 | 0.0061 | 0.0037 | 0.0024 | 0.0011 |
| 100 | 0.0101 | 0.0079 | 0.0085 | 0.0041 |
| 200 | 0.0173 | 0.0142 | 0.0165 | 0.0079 |
| 300 | 0.0251 | 0.0208 | 0.0246 | 0.0117 |
| 400 | 0.0330 | 0.0275 | 0.0327 | 0.0156 |
| 600 | 0.0491 | 0.0409 | 0.0490 | 0.0233 |
| 900 | 0.0733 | 0.0612 | 0.0735 | 0.0349 |

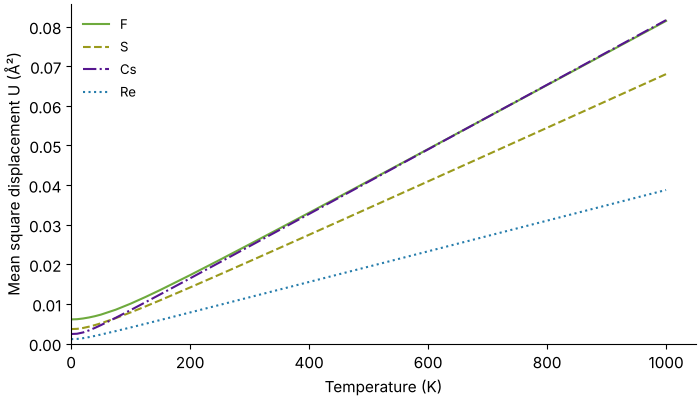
The harmonic mean square displacement along one direction in S6, averaged over directions and over each element's atoms. What remains at 0 K is zero-point motion.

#### The strongest X-ray line, worked through

For 0 0 4, d = 3.9318 Å, so 2θ = 22.60° and sin θ/λ = 0.1272 per Å. Each element's sum is over its atoms in the calculated cell of 32, and holds their phases and thermal factors.

| Element | f (electrons) | Sum, real part | Imaginary part |
| --- | --- | --- | --- |
| F | 7.92 | 3.623 | −1.359 |
| S | 13.31 | 7.840 | 5.662 |
| Cs | 48.83 | −8.414 | −5.663 |
| Re | 68.85 | 0.159 | −3.935 |

Adding f times each sum gives |F| = 551.6 electrons. The line's strength is |F|² times the number of equivalent reflections, 2, times the Lorentz and polarisation factor (1 + cos²2θ)/(sin²θ·cos θ) = 49.2. Neutrons have the same form without the factor 1 + cos²2θ.

#### Lines

From 2θ = 3.1° to 70°, 273 distinct reflections reach 1% of the strongest for X-rays or for neutrons. These are the 150 strongest. Reflections that overlap are listed apart.

| h k l | d (Å) | 2θ (°) | Equivalents | X-ray F (electrons) | X-ray strength (strongest = 100) | Neutron F (fm) | Neutron strength (strongest = 100) |
| --- | --- | --- | --- | --- | --- | --- | --- |
| 0 0 2 | 7.8637 | 11.24 | 2 | 97.4 | 13.0 | 9.4 | 4.3 |
| 2 0 −1 | 7.6950 | 11.49 | 2 | 102.3 | 13.8 | 10.7 | 5.3 |
| 1 1 0 | 7.0659 | 12.52 | 4 | 111.8 | 27.6 | 15.9 | 19.6 |
| 1 1 −1 | 6.7752 | 13.06 | 4 | 106.8 | 23.1 | 15.4 | 16.9 |
| 2 0 1 | 6.1973 | 14.28 | 2 | 231.6 | 45.3 | 45.0 | 60.7 |
| 1 1 1 | 6.1593 | 14.37 | 4 | 104.9 | 18.4 | 15.0 | 13.3 |
| 1 1 −2 | 5.6231 | 15.75 | 4 | 105.5 | 15.4 | 14.9 | 10.9 |
| 2 0 −3 | 4.9949 | 17.74 | 2 | 177.1 | 17.0 | 41.6 | 33.8 |
| 1 1 2 | 4.9522 | 17.90 | 4 | 117.7 | 14.7 | 15.5 | 9.2 |
| 1 1 −3 | 4.4923 | 19.75 | 4 | 125.3 | 13.7 | 16.1 | 8.3 |
| 3 1 −1 | 4.3832 | 20.24 | 4 | 164.3 | 22.3 | 20.2 | 12.3 |
| 3 1 0 | 4.2691 | 20.79 | 4 | 146.1 | 16.7 | 18.3 | 9.6 |
| 3 1 −2 | 4.1769 | 21.25 | 4 | 158.5 | 18.8 | 19.5 | 10.4 |
| 0 2 0 | 3.9937 | 22.24 | 2 | 318.2 | 34.4 | 0.0 | 0.0 |
| 1 1 3 | 3.9754 | 22.35 | 4 | 163.3 | 17.9 | 20.5 | 10.5 |
| 0 0 4 | 3.9318 | 22.60 | 2 | 551.6 | 100.0 | 58.5 | 41.7 |
| 3 1 1 | 3.8992 | 22.79 | 4 | 132.7 | 11.4 | 17.0 | 7.0 |
| 2 0 3 | 3.8482 | 23.09 | 2 | 326.1 | 33.4 | 37.6 | 16.5 |
| 4 0 −2 | 3.8475 | 23.10 | 2 | 512.3 | 82.4 | 55.9 | 36.5 |
| 4 0 0 | 3.7883 | 23.46 | 2 | 397.6 | 48.0 | 45.0 | 23.0 |
| 3 1 −3 | 3.7617 | 23.63 | 4 | 168.2 | 16.9 | 20.9 | 9.7 |
| 1 1 −4 | 3.6378 | 24.45 | 4 | 161.5 | 14.5 | 20.3 | 8.6 |
| 0 2 2 | 3.5608 | 24.99 | 4 | 310.4 | 51.3 | 27.8 | 15.5 |
| 2 2 −1 | 3.5447 | 25.10 | 4 | 304.5 | 48.9 | 26.7 | 14.2 |
| 3 1 2 | 3.4347 | 25.92 | 4 | 168.2 | 14.0 | 21.7 | 8.8 |
| 2 2 1 | 3.3570 | 26.53 | 4 | 266.4 | 33.3 | 37.6 | 25.3 |
| 3 1 −4 | 3.2950 | 27.04 | 4 | 201.4 | 18.3 | 25.2 | 10.9 |
| 1 1 4 | 3.2640 | 27.30 | 4 | 139.4 | 8.6 | 18.0 | 5.5 |
| 2 0 −5 | 3.2339 | 27.56 | 2 | 384.2 | 31.9 | 39.1 | 12.7 |
| 4 0 −4 | 3.1982 | 27.87 | 2 | 450.8 | 42.9 | 51.0 | 21.2 |
| 2 2 −3 | 3.1192 | 28.59 | 4 | 189.2 | 14.3 | 39.6 | 24.3 |
| 4 0 2 | 3.0986 | 28.79 | 2 | 548.6 | 59.4 | 67.1 | 34.5 |
| 1 1 −5 | 3.0197 | 29.56 | 4 | 110.9 | 4.6 | 15.3 | 3.4 |
| 3 1 3 | 2.9902 | 29.86 | 4 | 134.0 | 6.6 | 17.8 | 4.5 |
| 0 2 4 | 2.8019 | 31.92 | 4 | 534.1 | 90.2 | 89.0 | 100.0 |
| 2 2 3 | 2.7711 | 32.28 | 4 | 245.2 | 18.5 | 50.9 | 32.0 |
| 4 2 −2 | 2.7708 | 32.28 | 4 | 490.8 | 74.3 | 83.6 | 86.4 |
| 4 2 0 | 2.7485 | 32.55 | 4 | 296.9 | 26.7 | 58.0 | 41.0 |
| 5 1 1 | 2.6723 | 33.51 | 4 | 136.0 | 5.3 | 17.9 | 3.7 |
| 2 0 5 | 2.6597 | 33.67 | 2 | 299.4 | 12.6 | 41.2 | 9.7 |
| 1 3 0 | 2.6223 | 34.17 | 4 | 222.5 | 13.5 | 35.4 | 13.9 |
| 0 0 6 | 2.6212 | 34.18 | 2 | 175.9 | 4.2 | 13.3 | 1.0 |
| 6 0 −1 | 2.6073 | 34.37 | 2 | 249.9 | 8.4 | 33.7 | 6.2 |
| 1 3 −1 | 2.6066 | 34.38 | 4 | 227.3 | 13.9 | 35.9 | 14.1 |
| 1 3 1 | 2.5670 | 34.92 | 4 | 222.0 | 12.8 | 34.6 | 12.8 |
| 1 3 −2 | 2.5236 | 35.54 | 4 | 203.2 | 10.3 | 31.7 | 10.4 |
| 2 2 −5 | 2.5133 | 35.70 | 4 | 222.0 | 12.2 | 32.4 | 10.8 |
| 4 0 −6 | 2.4974 | 35.93 | 2 | 556.1 | 37.8 | 97.4 | 48.0 |
| 4 2 −4 | 2.4964 | 35.95 | 4 | 264.9 | 17.1 | 34.3 | 11.9 |
| 5 1 2 | 2.4724 | 36.31 | 4 | 165.8 | 6.6 | 21.5 | 4.6 |
| 1 3 2 | 2.4532 | 36.60 | 4 | 171.2 | 6.9 | 25.6 | 6.4 |
| 4 2 2 | 2.4482 | 36.68 | 4 | 367.6 | 31.6 | 39.0 | 14.9 |
| 4 0 4 | 2.4185 | 37.14 | 2 | 387.2 | 17.0 | 71.4 | 24.3 |
| 6 0 1 | 2.3936 | 37.55 | 2 | 301.5 | 10.1 | 58.8 | 16.2 |
| 1 3 −3 | 2.3908 | 37.59 | 4 | 156.9 | 5.4 | 23.4 | 5.1 |
| 2 0 −7 | 2.3345 | 38.53 | 2 | 304.7 | 9.7 | 54.4 | 13.2 |
| 6 0 −5 | 2.2988 | 39.16 | 2 | 260.8 | 6.9 | 46.2 | 9.2 |
| 5 1 3 | 2.2631 | 39.80 | 4 | 186.2 | 6.8 | 24.8 | 5.2 |
| 0 2 6 | 2.1914 | 41.16 | 4 | 254.4 | 11.7 | 34.6 | 9.5 |
| 7 1 −2 | 2.1656 | 41.67 | 4 | 203.0 | 7.2 | 29.1 | 6.6 |
| 6 2 −3 | 2.1582 | 41.82 | 4 | 215.4 | 8.1 | 30.1 | 7.0 |
| 7 1 −3 | 2.1446 | 42.10 | 4 | 155.3 | 4.1 | 22.2 | 3.7 |
| 7 1 −4 | 2.0865 | 43.33 | 4 | 175.3 | 5.0 | 24.7 | 4.4 |
| 4 2 4 | 2.0688 | 43.72 | 4 | 138.7 | 3.0 | 32.9 | 7.7 |
| 1 1 7 | 2.0666 | 43.77 | 4 | 189.9 | 5.7 | 27.1 | 5.2 |
| 6 0 3 | 2.0658 | 43.79 | 2 | 240.1 | 4.5 | 14.2 | 0.7 |
| 1 3 −5 | 2.0626 | 43.86 | 4 | 163.8 | 4.2 | 21.4 | 3.3 |
| 6 2 1 | 2.0531 | 44.07 | 4 | 163.7 | 4.2 | 39.6 | 11.0 |
| 5 3 −1 | 2.0305 | 44.59 | 4 | 192.3 | 5.6 | 26.0 | 4.7 |
| 5 3 −2 | 2.0276 | 44.66 | 4 | 196.8 | 5.8 | 26.7 | 4.9 |
| 2 2 −7 | 2.0154 | 44.94 | 4 | 62.0 | 0.6 | 29.1 | 5.7 |
| 2 0 7 | 2.0099 | 45.07 | 2 | 571.3 | 24.1 | 108.3 | 39.7 |
| 5 3 0 | 2.0002 | 45.30 | 4 | 180.2 | 4.7 | 25.3 | 4.3 |
| 7 1 −5 | 1.9997 | 45.31 | 4 | 166.1 | 4.0 | 23.4 | 3.7 |
| 0 4 0 | 1.9969 | 45.38 | 2 | 349.8 | 8.9 | 72.1 | 17.4 |
| 6 2 −5 | 1.9923 | 45.49 | 4 | 98.8 | 1.4 | 33.2 | 7.4 |
| 5 3 −3 | 1.9920 | 45.50 | 4 | 218.8 | 6.9 | 29.1 | 5.6 |
| 1 3 5 | 1.9690 | 46.06 | 4 | 193.7 | 5.3 | 27.3 | 4.9 |
| 8 0 −2 | 1.9676 | 46.09 | 2 | 612.6 | 26.3 | 116.4 | 44.0 |
| 1 1 −8 | 1.9594 | 46.30 | 4 | 179.6 | 4.5 | 25.2 | 4.1 |
| 0 4 2 | 1.9354 | 46.91 | 4 | 337.1 | 15.3 | 60.2 | 22.9 |
| 2 4 −1 | 1.9328 | 46.97 | 4 | 328.4 | 14.5 | 58.5 | 21.5 |
| 3 3 4 | 1.9160 | 47.41 | 4 | 204.3 | 5.5 | 31.3 | 6.1 |
| 2 4 1 | 1.9006 | 47.82 | 4 | 273.6 | 9.7 | 38.8 | 9.2 |
| 7 1 −6 | 1.8947 | 47.98 | 4 | 185.9 | 4.4 | 27.1 | 4.5 |
| 3 3 −6 | 1.8744 | 48.53 | 4 | 197.6 | 4.9 | 31.4 | 5.9 |
| 2 4 −3 | 1.8542 | 49.09 | 4 | 257.5 | 8.1 | 23.7 | 3.3 |
| 5 1 −8 | 1.8512 | 49.18 | 4 | 173.2 | 3.6 | 27.7 | 4.5 |
| 5 3 −5 | 1.8448 | 49.36 | 4 | 198.2 | 4.7 | 31.7 | 5.8 |
| 6 2 3 | 1.8348 | 49.65 | 4 | 75.9 | 0.7 | 28.7 | 4.7 |
| 2 0 −9 | 1.8145 | 50.24 | 2 | 389.9 | 8.8 | 60.3 | 10.2 |
| 8 0 −6 | 1.7832 | 51.19 | 2 | 389.0 | 8.4 | 56.4 | 8.7 |
| 0 4 4 | 1.7804 | 51.27 | 4 | 239.2 | 6.3 | 11.2 | 0.7 |
| 3 3 5 | 1.7799 | 51.29 | 4 | 224.4 | 5.5 | 37.2 | 7.5 |
| 4 2 −8 | 1.7735 | 51.49 | 4 | 378.2 | 15.6 | 50.0 | 13.5 |
| 2 4 3 | 1.7724 | 51.52 | 4 | 189.2 | 3.9 | 26.5 | 3.8 |
| 4 4 −2 | 1.7724 | 51.52 | 4 | 219.5 | 5.2 | 9.3 | 0.5 |
| 0 2 8 | 1.7638 | 51.79 | 4 | 236.7 | 6.0 | 31.7 | 5.4 |
| 6 2 −7 | 1.7636 | 51.80 | 4 | 272.3 | 8.0 | 32.3 | 5.6 |
| 6 0 5 | 1.7502 | 52.22 | 2 | 325.0 | 5.6 | 60.7 | 9.7 |
| 5 3 −6 | 1.7491 | 52.26 | 4 | 214.2 | 4.8 | 34.7 | 6.3 |
| 3 3 −7 | 1.7399 | 52.56 | 4 | 198.1 | 4.1 | 31.7 | 5.3 |
| 8 0 2 | 1.7369 | 52.65 | 2 | 357.6 | 6.6 | 59.3 | 9.1 |
| 4 2 6 | 1.7334 | 52.77 | 4 | 435.7 | 19.6 | 59.4 | 18.3 |
| 8 2 −4 | 1.7332 | 52.78 | 4 | 239.0 | 5.9 | 30.1 | 4.7 |
| 5 1 6 | 1.7182 | 53.27 | 4 | 204.3 | 4.2 | 31.6 | 5.1 |
| 8 2 0 | 1.7114 | 53.50 | 4 | 370.7 | 13.7 | 49.4 | 12.4 |
| 2 4 −5 | 1.6991 | 53.92 | 4 | 340.8 | 11.4 | 64.1 | 20.6 |
| 4 4 −4 | 1.6938 | 54.10 | 4 | 389.4 | 14.8 | 71.4 | 25.4 |
| 5 1 −9 | 1.6925 | 54.15 | 4 | 227.4 | 5.0 | 35.9 | 6.4 |
| 7 3 0 | 1.6796 | 54.60 | 4 | 247.6 | 5.9 | 41.8 | 8.6 |
| 4 4 2 | 1.6785 | 54.63 | 4 | 519.1 | 25.7 | 87.9 | 37.9 |
| 6 0 −9 | 1.6650 | 55.12 | 2 | 450.6 | 9.5 | 97.4 | 22.9 |
| 2 2 −9 | 1.6520 | 55.59 | 4 | 239.1 | 5.2 | 56.6 | 15.3 |
| 3 3 6 | 1.6507 | 55.63 | 4 | 210.8 | 4.1 | 38.1 | 6.9 |
| 5 3 −7 | 1.6485 | 55.72 | 4 | 253.1 | 5.8 | 44.8 | 9.5 |
| 8 2 −6 | 1.6283 | 56.47 | 4 | 278.8 | 6.9 | 64.4 | 19.3 |
| 4 0 −10 | 1.6170 | 56.90 | 2 | 260.6 | 3.0 | 50.0 | 5.8 |
| 6 2 5 | 1.6030 | 57.44 | 4 | 132.8 | 1.5 | 37.9 | 6.5 |
| 2 4 5 | 1.5969 | 57.68 | 4 | 181.3 | 2.8 | 46.4 | 9.7 |
| 9 1 1 | 1.5950 | 57.75 | 4 | 209.5 | 3.7 | 33.1 | 4.9 |
| 8 2 2 | 1.5928 | 57.85 | 4 | 226.2 | 4.3 | 50.7 | 11.5 |
| 0 4 6 | 1.5884 | 58.02 | 4 | 385.4 | 12.4 | 58.9 | 15.5 |
| 6 4 −1 | 1.5853 | 58.14 | 4 | 180.9 | 2.7 | 43.1 | 8.3 |
| 4 0 8 | 1.5780 | 58.44 | 2 | 379.7 | 5.9 | 82.8 | 15.1 |
| 6 4 −3 | 1.5757 | 58.53 | 4 | 338.2 | 9.3 | 52.7 | 12.2 |
| 10 0 −1 | 1.5492 | 59.63 | 2 | 333.0 | 4.3 | 74.6 | 11.9 |
| 10 0 −5 | 1.5390 | 60.07 | 2 | 220.2 | 1.9 | 45.4 | 4.4 |
| 6 0 7 | 1.4891 | 62.30 | 2 | 240.4 | 2.0 | 45.0 | 4.1 |
| 8 2 −8 | 1.4845 | 62.52 | 4 | 139.2 | 1.4 | 33.8 | 4.5 |
| 0 2 10 | 1.4634 | 63.52 | 4 | 265.9 | 4.8 | 57.5 | 12.9 |
| 9 3 −3 | 1.4611 | 63.64 | 4 | 226.8 | 3.5 | 40.4 | 6.3 |
| 9 3 −2 | 1.4605 | 63.66 | 4 | 186.5 | 2.4 | 34.6 | 4.6 |
| 9 3 −1 | 1.4475 | 64.30 | 4 | 163.6 | 1.8 | 33.2 | 4.2 |
| 7 3 4 | 1.4386 | 64.75 | 4 | 246.7 | 4.0 | 36.9 | 5.2 |
| 10 2 −5 | 1.4361 | 64.88 | 4 | 165.6 | 1.8 | 39.8 | 6.0 |
| 6 4 3 | 1.4357 | 64.89 | 4 | 153.6 | 1.5 | 44.3 | 7.4 |
| 9 3 −5 | 1.4257 | 65.41 | 4 | 185.5 | 2.2 | 32.4 | 3.9 |
| 1 3 9 | 1.4235 | 65.52 | 4 | 192.9 | 2.4 | 33.1 | 4.1 |
| 3 3 8 | 1.4229 | 65.55 | 4 | 187.3 | 2.2 | 35.1 | 4.6 |
| 2 4 7 | 1.4166 | 65.88 | 4 | 94.7 | 0.6 | 34.3 | 4.3 |
| 4 4 −8 | 1.4058 | 66.45 | 4 | 340.3 | 7.1 | 62.3 | 14.2 |
| 8 4 −2 | 1.4015 | 66.68 | 4 | 129.0 | 1.0 | 40.6 | 6.0 |
| 0 4 8 | 1.4009 | 66.71 | 4 | 329.3 | 6.6 | 61.9 | 13.9 |
| 6 4 −7 | 1.4008 | 66.72 | 4 | 283.7 | 4.9 | 56.5 | 11.6 |
| 3 3 −10 | 1.3922 | 67.19 | 4 | 211.5 | 2.7 | 34.5 | 4.3 |
| 4 4 6 | 1.3855 | 67.55 | 4 | 382.6 | 8.7 | 68.2 | 16.6 |
| 8 4 −4 | 1.3854 | 67.56 | 4 | 326.6 | 6.4 | 62.6 | 14.0 |
| 8 4 0 | 1.3742 | 68.18 | 4 | 345.7 | 7.0 | 63.6 | 14.3 |
| 9 3 −7 | 1.3511 | 69.52 | 4 | 228.9 | 2.9 | 35.1 | 4.2 |

### Limits

As a test, six supercells were drawn from the harmonic phonons' own distribution of displacements, with zero-point motion. This is the rms force that the harmonic constants miss in them, as a share of the whole, at the first of 100, 300 and 600 K where it passes 40%. The test's supercell is smaller than the phonons', and has harmonic constants of its own. A large share need not shift an element's mean frequency much.

| T (K) | All atoms of S6 | F | S | Cs | Re |
| --- | --- | --- | --- | --- | --- |
| 600 | 37% | 56% | 39% | 49% | 25% |

Texture, absorption, anomalous scattering and diffuse scattering are left out. For F in S6 56% of the rms force isn't harmonic at 600 K, so that element's motion is rough from there. No separate long-range electric term is added to the phonons, so the splitting of longitudinal from transverse optical modes is missing at Γ and rough near it.

## Local structure and the atoms' vibrations of polymorph S6

The phonons here are calculated in the learned interatomic potential that was used for the structure search.

Total scattering and X-ray absorption fine structure see distances between atoms, blurred by vibration. Neighbours tend to move together, so the blur is less than their separate motions would give. For two atoms joined by the unit vector d, the mean square relative displacement is σ² = d·U₁·d + d·U₂·d − 2⟨(d·u₁)(d·u₂)⟩, where U is an atom's own mean square displacement and the last term is summed over all the phonons with their phases.

### Polymorph S6

The phonons are the learned potential's, from a supercell of 1440 atoms and a mesh of 10×10×4 wave vectors. Distances are those of its static structure, with no thermal expansion.

#### Near contacts

Each row is a set of contacts that symmetry makes equal, in the first shell of its two elements. Two elements are listed if their shortest distance is within 1.25 times the larger of their nearest-neighbour distances. A shell ends at the widest gap in their distances that begins within 1.35 times the shortest. σ² is in Å². The last column is the share of the two atoms' separate motion at 300 K that their moving together removes.

| Pair | Length (Å) | In the primitive cell | σ² at 20 K | σ² at 100 K | σ² at 200 K | σ² at 300 K | σ² at 450 K | σ² at 600 K | Correlation |
| --- | --- | --- | --- | --- | --- | --- | --- | --- | --- |
| Cs–F | 2.863 | 2 | 0.0057 | 0.0074 | 0.0117 | 0.0166 | 0.0242 | 0.0320 | 57% |
| Cs–F | 2.874 | 2 | 0.0060 | 0.0080 | 0.0127 | 0.0181 | 0.0265 | 0.0351 | 55% |
| Cs–F | 2.894 | 2 | 0.0063 | 0.0087 | 0.0142 | 0.0203 | 0.0298 | 0.0394 | 50% |
| Cs–F | 2.921 | 2 | 0.0065 | 0.0091 | 0.0150 | 0.0216 | 0.0317 | 0.0420 | 49% |
| Cs–F | 2.946 | 2 | 0.0067 | 0.0097 | 0.0162 | 0.0233 | 0.0343 | 0.0454 | 44% |
| Cs–F | 2.962 | 2 | 0.0075 | 0.0112 | 0.0190 | 0.0275 | 0.0406 | 0.0539 | 42% |
| Cs–F | 2.963 | 2 | 0.0069 | 0.0101 | 0.0170 | 0.0245 | 0.0361 | 0.0478 | 43% |
| Cs–F | 2.983 | 2 | 0.0078 | 0.0122 | 0.0211 | 0.0306 | 0.0453 | 0.0600 | 37% |
| Cs–F | 3.014 | 2 | 0.0075 | 0.0117 | 0.0201 | 0.0292 | 0.0431 | 0.0572 | 34% |
| Cs–F | 3.045 | 2 | 0.0081 | 0.0128 | 0.0223 | 0.0325 | 0.0480 | 0.0637 | 32% |
| Cs–F | 3.046 | 2 | 0.0080 | 0.0131 | 0.0228 | 0.0332 | 0.0491 | 0.0652 | 29% |
| Cs–F | 3.100 | 2 | 0.0091 | 0.0158 | 0.0281 | 0.0412 | 0.0611 | 0.0812 | 20% |
| Cs–S | 3.435 | 2 | 0.0042 | 0.0068 | 0.0118 | 0.0171 | 0.0252 | 0.0335 | 49% |
| Cs–S | 3.441 | 2 | 0.0049 | 0.0074 | 0.0127 | 0.0184 | 0.0271 | 0.0360 | 58% |
| Cs–S | 3.462 | 2 | 0.0049 | 0.0079 | 0.0136 | 0.0198 | 0.0292 | 0.0388 | 50% |
| Cs–S | 3.475 | 2 | 0.0043 | 0.0072 | 0.0125 | 0.0182 | 0.0269 | 0.0357 | 46% |
| Cs–S | 3.478 | 2 | 0.0051 | 0.0087 | 0.0154 | 0.0225 | 0.0333 | 0.0442 | 53% |
| Cs–S | 3.479 | 2 | 0.0051 | 0.0084 | 0.0146 | 0.0213 | 0.0316 | 0.0419 | 47% |
| Cs–S | 3.509 | 2 | 0.0048 | 0.0086 | 0.0153 | 0.0223 | 0.0330 | 0.0438 | 48% |
| Cs–S | 3.510 | 2 | 0.0056 | 0.0104 | 0.0189 | 0.0277 | 0.0411 | 0.0546 | 56% |
| Cs–S | 3.515 | 2 | 0.0052 | 0.0094 | 0.0167 | 0.0244 | 0.0362 | 0.0480 | 47% |
| Cs–S | 3.517 | 2 | 0.0050 | 0.0089 | 0.0158 | 0.0231 | 0.0342 | 0.0455 | 49% |
| Cs–S | 3.529 | 2 | 0.0052 | 0.0094 | 0.0168 | 0.0246 | 0.0365 | 0.0485 | 45% |
| Cs–S | 3.532 | 2 | 0.0053 | 0.0091 | 0.0161 | 0.0236 | 0.0350 | 0.0464 | 44% |
| Cs–S | 3.540 | 2 | 0.0050 | 0.0082 | 0.0143 | 0.0207 | 0.0307 | 0.0407 | 48% |
| Cs–S | 3.560 | 2 | 0.0054 | 0.0104 | 0.0189 | 0.0277 | 0.0411 | 0.0546 | 43% |
| Cs–S | 3.563 | 2 | 0.0057 | 0.0102 | 0.0182 | 0.0266 | 0.0395 | 0.0525 | 41% |
| Cs–S | 3.573 | 2 | 0.0051 | 0.0085 | 0.0148 | 0.0216 | 0.0320 | 0.0424 | 45% |
| Cs–S | 3.609 | 2 | 0.0045 | 0.0093 | 0.0169 | 0.0247 | 0.0367 | 0.0487 | 26% |
| Cs–S | 3.616 | 2 | 0.0053 | 0.0089 | 0.0156 | 0.0228 | 0.0338 | 0.0448 | 42% |
| Cs–S | 3.622 | 2 | 0.0062 | 0.0120 | 0.0218 | 0.0321 | 0.0478 | 0.0635 | 39% |
| Cs–S | 3.623 | 2 | 0.0061 | 0.0121 | 0.0221 | 0.0325 | 0.0483 | 0.0641 | 38% |
| Cs–S | 3.651 | 2 | 0.0046 | 0.0099 | 0.0180 | 0.0265 | 0.0393 | 0.0522 | 25% |
| Cs–S | 3.660 | 2 | 0.0071 | 0.0154 | 0.0287 | 0.0424 | 0.0632 | 0.0841 | 31% |
| Cs–S | 3.674 | 2 | 0.0052 | 0.0119 | 0.0220 | 0.0324 | 0.0482 | 0.0640 | 21% |
| Cs–S | 3.677 | 2 | 0.0062 | 0.0122 | 0.0222 | 0.0327 | 0.0487 | 0.0647 | 40% |
| Cs–S | 3.701 | 2 | 0.0068 | 0.0145 | 0.0269 | 0.0396 | 0.0590 | 0.0785 | 24% |
| Cs–S | 3.720 | 2 | 0.0072 | 0.0152 | 0.0281 | 0.0415 | 0.0619 | 0.0823 | 23% |
| Cs–S | 3.726 | 2 | 0.0067 | 0.0139 | 0.0257 | 0.0379 | 0.0565 | 0.0751 | 28% |
| Cs–S | 3.760 | 2 | 0.0066 | 0.0179 | 0.0339 | 0.0503 | 0.0750 | 0.0998 | 12% |
| Cs–S | 3.775 | 2 | 0.0067 | 0.0183 | 0.0348 | 0.0517 | 0.0771 | 0.1026 | 13% |
| Cs–S | 3.799 | 2 | 0.0078 | 0.0176 | 0.0330 | 0.0489 | 0.0730 | 0.0971 | 15% |
| Cs–S | 3.823 | 2 | 0.0062 | 0.0161 | 0.0305 | 0.0451 | 0.0673 | 0.0895 | 9% |
| Cs–S | 3.829 | 2 | 0.0065 | 0.0132 | 0.0243 | 0.0358 | 0.0533 | 0.0709 | 22% |
| Cs–S | 3.840 | 2 | 0.0068 | 0.0145 | 0.0269 | 0.0397 | 0.0592 | 0.0787 | 19% |
| Cs–S | 3.912 | 2 | 0.0079 | 0.0211 | 0.0403 | 0.0598 | 0.0893 | 0.1188 | 10% |
| Cs–S | 4.030 | 2 | 0.0077 | 0.0178 | 0.0335 | 0.0496 | 0.0740 | 0.0984 | 11% |
| Cs–S | 4.262 | 2 | 0.0103 | 0.0292 | 0.0562 | 0.0837 | 0.1252 | 0.1667 | −7% |
| Re–S | 2.196 | 2 | 0.0014 | 0.0014 | 0.0016 | 0.0018 | 0.0024 | 0.0030 | 93% |
| Re–S | 2.197 | 2 | 0.0014 | 0.0014 | 0.0016 | 0.0018 | 0.0024 | 0.0030 | 93% |
| Re–S | 2.199 | 2 | 0.0014 | 0.0014 | 0.0016 | 0.0019 | 0.0024 | 0.0030 | 93% |
| Re–S | 2.200 | 2 | 0.0014 | 0.0014 | 0.0016 | 0.0019 | 0.0024 | 0.0030 | 93% |
| Re–S | 2.208 | 2 | 0.0014 | 0.0014 | 0.0016 | 0.0019 | 0.0025 | 0.0031 | 92% |
| Re–S | 2.208 | 2 | 0.0014 | 0.0015 | 0.0016 | 0.0019 | 0.0025 | 0.0031 | 92% |
| Re–Re | 2.346 | 1 | 0.0007 | 0.0008 | 0.0010 | 0.0014 | 0.0019 | 0.0025 | 93% |
| Re–Re | 2.348 | 1 | 0.0007 | 0.0008 | 0.0010 | 0.0014 | 0.0020 | 0.0026 | 94% |

Where a shell is narrow, a measurement sees its thermal σ² and the static variance of its lengths added together. By kind, and split at any gap of over 0.2 Å, these are:

| Pair | Contacts in the primitive cell | Mean length (Å) | Static variance (Å²) | Thermal σ² at 20 K (Å²) | At 300 K | Range of lengths (Å) | Range of σ² at 300 K |
| --- | --- | --- | --- | --- | --- | --- | --- |
| Cs–F | 24 | 2.968 | 0.0050 | 0.0072 | 0.0266 | 2.863 to 3.100 | 0.0166 to 0.0412 |
| Cs–S from 3.44 Å | 70 | 3.633 | 0.0206 | 0.0058 | 0.0316 | 3.435 to 4.030 | 0.0171 to 0.0598 |
| Cs–S from 4.26 Å | 2 | 4.262 | 0.0000 | 0.0103 | 0.0837 | 4.262 to 4.262 | 0.0837 to 0.0837 |
| Re–S | 12 | 2.201 | 0.0000 | 0.0014 | 0.0019 | 2.196 to 2.208 | 0.0018 to 0.0019 |
| Re–Re | 2 | 2.347 | 0.0000 | 0.0007 | 0.0014 | 2.346 to 2.348 | 0.0014 to 0.0014 |

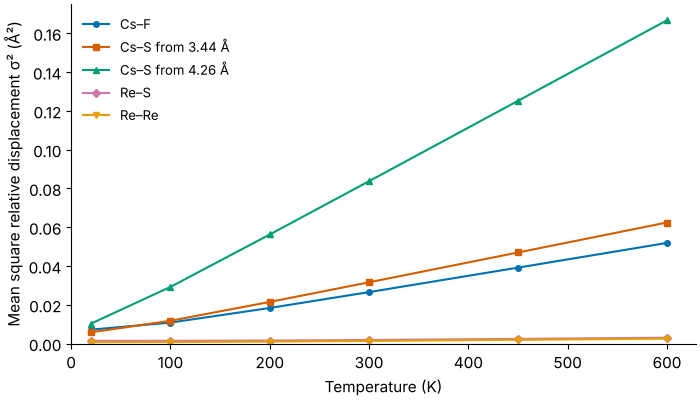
The mean σ² of each kind of near contact in S6. A stiff bond has a small value that rises slowly.

#### Pair distribution

Every pair within 13.5 Å adds a Gaussian of variance σ² at its distance. With ρᵢⱼ(r) the pairs of two elements per Å and per atom, each counted from both of its atoms, ρ the atoms per Å³ and w an element's weight, G(r) = Σ wᵢ·wⱼ·ρᵢⱼ(r)/(⟨w⟩²·r) − 4πr·ρ. Here ρ = 1/29.603. For X-rays w is taken as the atomic number, and for neutrons it is the natural element's scattering length in pymatgen's table. At 300 K, in 1/Å²:

| r (Å) | X-rays | neutrons |
| --- | --- | --- |
| 1.20 | −0.51 | −0.51 |
| 1.30 | −0.55 | −0.55 |
| 1.40 | −0.59 | −0.59 |
| 1.50 | −0.64 | −0.64 |
| 1.60 | −0.68 | −0.68 |
| 1.70 | −0.72 | −0.72 |
| 1.80 | −0.76 | −0.76 |
| 1.90 | −0.81 | −0.81 |
| 2.00 | −0.85 | −0.85 |
| 2.10 | −0.71 | −0.66 |
| 2.20 | 1.79 | 2.40 |
| 2.30 | 0.29 | 0.17 |
| 2.40 | −0.19 | −0.31 |
| 2.50 | −1.05 | −1.03 |
| 2.60 | −1.06 | −0.95 |
| 2.70 | −1.00 | −0.64 |
| 2.80 | −0.89 | −0.14 |
| 2.90 | −0.82 | 0.21 |
| 3.00 | −0.88 | 0.09 |
| 3.10 | −1.00 | −0.33 |
| 3.20 | −1.02 | −0.65 |
| 3.30 | −0.77 | −0.59 |
| 3.40 | −0.20 | −0.11 |
| 3.50 | 0.74 | 0.84 |
| 3.60 | 1.60 | 1.73 |
| 3.70 | 1.42 | 1.32 |
| 3.80 | 1.17 | 0.75 |
| 3.90 | 1.33 | 0.61 |
| 4.00 | 1.44 | 0.56 |
| 4.10 | 1.16 | 0.32 |
| 4.20 | 0.69 | 0.01 |
| 4.30 | 0.22 | −0.29 |
| 4.40 | −0.27 | −0.61 |
| 4.50 | −0.73 | −0.96 |
| 4.60 | −1.05 | −1.20 |
| 4.70 | −1.12 | −1.25 |
| 4.80 | −0.98 | −1.04 |
| 4.90 | −0.71 | −0.61 |
| 5.00 | −0.36 | −0.07 |
| 5.10 | 0.06 | 0.35 |
| 5.20 | 0.45 | 0.49 |
| 5.30 | 0.61 | 0.33 |
| 5.40 | 0.59 | 0.09 |
| 5.50 | 0.60 | −0.01 |
| 5.60 | 0.63 | −0.01 |
| 5.70 | 0.54 | 0.04 |
| 5.80 | 0.30 | 0.13 |
| 5.90 | 0.04 | 0.27 |
| 6.00 | −0.08 | 0.44 |
| 6.10 | −0.13 | 0.58 |
| 6.20 | −0.24 | 0.60 |
| 6.30 | −0.38 | 0.50 |
| 6.40 | −0.51 | 0.26 |
| 6.50 | −0.63 | −0.03 |
| 6.60 | −0.71 | −0.25 |
| 6.70 | −0.71 | −0.30 |
| 6.80 | −0.61 | −0.22 |
| 6.90 | −0.39 | −0.12 |
| 7.00 | −0.11 | −0.08 |
| 7.10 | 0.10 | −0.13 |
| 7.20 | 0.06 | −0.31 |
| 7.30 | −0.21 | −0.59 |
| 7.40 | −0.48 | −0.83 |
| 7.50 | −0.54 | −0.86 |
| 7.60 | −0.31 | −0.63 |
| 7.70 | 0.12 | −0.18 |
| 7.80 | 0.57 | 0.31 |
| 7.90 | 0.66 | 0.49 |
| 8.00 | 0.27 | 0.23 |

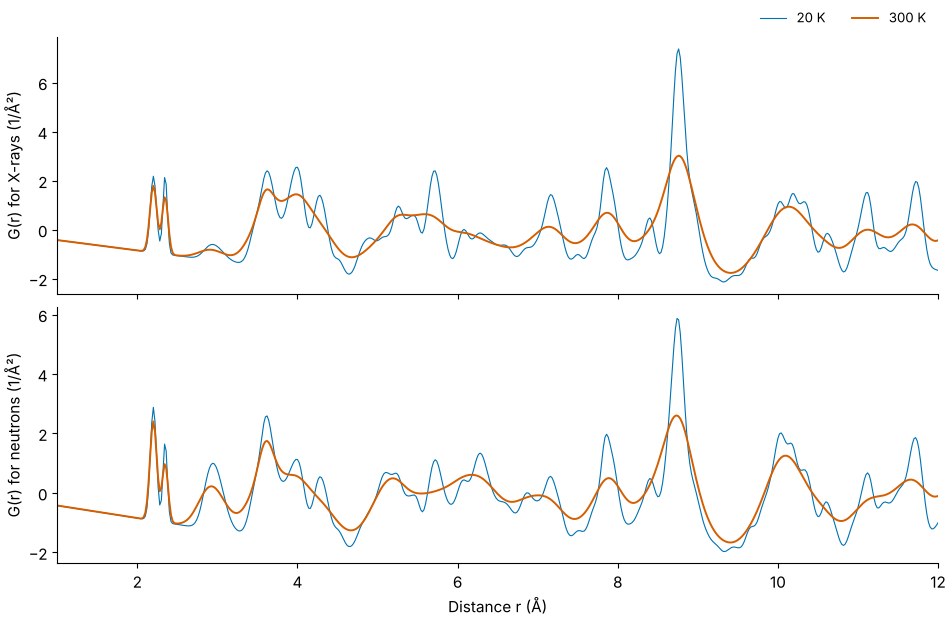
The reduced pair distribution function of S6 at 20 and 300 K, weighted for X-rays and for neutrons. The peaks' widths come from harmonic vibration alone, with no instrument's blur.

#### Kinetic energies and isotopes

An atom's kinetic energy K is half of its share of every mode's energy, and its mean force constant is its mass times its mean square angular frequency. K exceeds the classical 3kT/2 by an amount that, when hot, goes as the force constant over the mass, so among one element's sites the stiffest draws the heavy isotopes most. Modes too soft to count elsewhere are given their classical energy here. For a nominal isotope one unit heavier than the element's mean mass m, whether or not it has one, ln β = (K/kT − 3/2)/(m + 1), to first order in the mass. For the first site below at 300 K that is (40.706/25.852 − 1.5)/(19.00 + 1) = 3.73×10⁻³. Between two phases at equilibrium the difference of their 1000 ln β is the vibrational part of the fractionation, per thousand. In the heaviest elements the nucleus's size matters more.

| Element | Atoms | Nearest neighbour (Å) | K at 20 K (meV) | K at 300 K | K at 600 K | Force constant (N/m) | 1000 ln β at 300 K | At 600 K |
| --- | --- | --- | --- | --- | --- | --- | --- | --- |
| F | 2 | 2.894 | 14.805 | 40.706 | 78.528 | 29 | 3.73 | 0.94 |
| F | 2 | 2.863 | 15.095 | 40.823 | 78.588 | 31 | 3.95 | 1.00 |
| S | 2 | 2.200 | 20.369 | 43.595 | 80.069 | 130 | 5.64 | 1.47 |
| S | 2 | 2.196 | 21.004 | 43.776 | 80.163 | 135 | 5.85 | 1.53 |
| S | 2 | 2.208 | 21.644 | 43.834 | 80.186 | 136 | 5.92 | 1.54 |
| S | 2 | 2.197 | 20.538 | 43.656 | 80.102 | 131 | 5.71 | 1.49 |
| S | 2 | 2.199 | 20.893 | 43.706 | 80.125 | 133 | 5.77 | 1.50 |
| S | 2 | 2.208 | 21.739 | 43.849 | 80.193 | 136 | 5.93 | 1.54 |
| Cs | 1 | 2.962 | 6.319 | 39.144 | 77.739 | 39 | 0.11 | 0.03 |
| Cs | 1 | 3.045 | 5.927 | 39.096 | 77.716 | 34 | 0.09 | 0.02 |
| Cs | 1 | 2.894 | 6.197 | 39.152 | 77.744 | 40 | 0.11 | 0.03 |
| Cs | 1 | 2.921 | 5.814 | 39.096 | 77.715 | 34 | 0.09 | 0.02 |
| Cs | 1 | 3.046 | 5.868 | 39.089 | 77.712 | 33 | 0.09 | 0.02 |
| Cs | 1 | 2.946 | 6.329 | 39.148 | 77.742 | 39 | 0.11 | 0.03 |
| Cs | 1 | 2.874 | 6.541 | 39.192 | 77.764 | 44 | 0.12 | 0.03 |
| Cs | 1 | 3.014 | 5.885 | 39.094 | 77.714 | 33 | 0.09 | 0.02 |
| Cs | 1 | 2.983 | 5.958 | 39.095 | 77.715 | 34 | 0.09 | 0.02 |
| Cs | 1 | 2.963 | 6.152 | 39.130 | 77.733 | 37 | 0.10 | 0.03 |
| Cs | 1 | 2.863 | 6.652 | 39.202 | 77.769 | 45 | 0.12 | 0.03 |
| Cs | 1 | 3.100 | 5.686 | 39.070 | 77.702 | 31 | 0.08 | 0.02 |
| Re | 2 | 2.196 | 15.823 | 42.074 | 79.264 | 511 | 0.68 | 0.18 |
| Re | 2 | 2.197 | 15.852 | 42.079 | 79.266 | 511 | 0.68 | 0.18 |

### Limits

As a test, six supercells were drawn from the harmonic phonons' own distribution of displacements, with zero-point motion. This is the rms force that the harmonic constants miss in them, as a share of the whole, at the first of 100, 300 and 600 K where it passes 40%. The test's supercell is smaller than the phonons', and has harmonic constants of its own. A large share need not shift an element's mean frequency much.

| T (K) | All atoms of S6 | F | S | Cs | Re |
| --- | --- | --- | --- | --- | --- |
| 600 | 37% | 56% | 39% | 49% | 25% |

The motion is harmonic, so the peaks are symmetric. These values have no error bar of their own. For F in S6 56% of the rms force isn't harmonic at 600 K, so that element's motion is rough from there. No separate long-range electric term is added to the phonons, so the splitting of longitudinal from transverse optical modes is missing at Γ and rough near it.

## Optical properties of Cs3ReS3F in polymorph S6

It is one ordered structure, in space group Cm.

#### Set-up

The cell has 32 atoms, and these vectors in Å, which fix the axes x, y and z and all fractional coordinates: a₁ = (0.0000, -7.8922, 0.0000); a₂ = (-7.8443, 3.9461, -0.0016); a₃ = (4.4592, 0.0000, -15.5566). The ground state is that of r²SCAN+rVV10 in VASP, at 600 eV on a 3×3×1 mesh, with 268 valence electrons.

```
       N       E                     dE             d eps       ncg     rms          rms(c)
DAV:   1    -0.684536080018E+03   -0.68454E+03   -0.88132E+00  1464   0.116E+01    0.360E+01
DAV:   2    -0.684016366325E+03    0.51971E+00   -0.11674E+00  1960   0.510E+00    0.306E+01
DAV:   3    -0.684427186299E+03   -0.41082E+00   -0.94787E-01  1624   0.398E+00    0.168E+01
DAV:   4    -0.684036094530E+03    0.39109E+00   -0.87281E-01  1680   0.353E+00    0.792E+00
DAV:   5    -0.683979265292E+03    0.56829E-01   -0.22354E-01  1648   0.193E+00    0.618E+00
DAV:   6    -0.683983805654E+03   -0.45404E-02   -0.30914E-02  1784   0.487E-01    0.393E+00
DAV:   7    -0.683983415712E+03    0.38994E-03   -0.36305E-03  2016   0.307E-01    0.743E-01
DAV:   8    -0.683983419499E+03   -0.37871E-05   -0.64223E-04  1880   0.857E-02    0.392E-01
DAV:   9    -0.683983393627E+03    0.25873E-04   -0.16876E-04  1720   0.622E-02    0.140E-01
DAV:  10    -0.683983393125E+03    0.50178E-06   -0.27157E-05  1152   0.288E-02
   1 F= -.68398339E+03 E0= -.68398339E+03  d E =-.305987E-50
```

Its density was then held while many empty bands were found on other meshes. ε₂ is the sum of the squared dipoles of all the vertical transitions at each energy, integrated by tetrahedra, and ε₁ follows from it by the Kramers–Kronig relation. This treats electrons and holes as independent, so it has no excitons, no local fields and no transitions that need a phonon. These are the optical run's main settings.

```
ENCUT = 600
NBANDS = 404
ISMEAR = -5
SIGMA = 0.03
METAGGA = R2SCAN
LUSE_VDW = True
BPARAM = 11.95
CPARAM = 0.0093
ICHARG = 11
LOPTICS = True
OMEGAMAX = 120
NEDOS = 12001
CSHIFT = 1e-06
```

#### Convergence

On the 3×3×1 mesh VASP's real part begins with the static tensor:

```
  frequency dependent      REAL DIELECTRIC FUNCTION (independent particle, no local field effects) density-density
     E(ev)        X           Y           Z          XY          YZ          ZX
    0.000000    5.096969    5.526639    5.149773   -0.000000   -0.000000   -0.089516
```

On the 4×4×2 mesh VASP's real part begins with the static tensor:

```
  frequency dependent      REAL DIELECTRIC FUNCTION (independent particle, no local field effects) density-density
     E(ev)        X           Y           Z          XY          YZ          ZX
    0.000000    5.048907    5.477956    5.127736   -0.000000   -0.000000   -0.089565
```

| Mesh | Distinct points | Bands | Complete to (eV) | Least direct gap (eV) | ε₁(0) along x | Along y | Along z | Mean |
| --- | --- | --- | --- | --- | --- | --- | --- | --- |
| 3×3×1 | 4 | 416 | 19.23 | 1.470 | 5.097 | 5.527 | 5.150 | 5.258 |
| 4×4×2 | 14 | 416 | 19.24 | 1.478 | 5.049 | 5.478 | 5.128 | 5.218 |

A run is complete up to its top band's lowest level, measured from the valence top. VASP rounds the number of bands up to suit its processors, so two meshes can have unlike numbers. The finer mesh is the one used from here on. As a check, the static limit was also summed directly from the dipoles at the mesh's points, as ε = 1 + (8π e²/V) Σ w r²/ΔE, where r² is the squared dipole as a mean over x, y and z, with e² = 14.400 eV Å, V = 963.15 Å³ and w each point's weight with its spins. That gives 5.222, against 5.218 from VASP. Up to 17 eV, where both runs are complete, this sum is 5.061 on the coarser mesh and 5.072 on the finer. The table shows how this sum and the oscillator strengths build up with the transitions' energy.

| Up to (eV) | ε₁(0) so far | Electrons' worth of strength |
| --- | --- | --- |
| 2 | 1.277 | 0.62 |
| 3 | 1.611 | 1.93 |
| 4 | 2.547 | 9.14 |
| 5 | 2.929 | 14.18 |
| 6 | 3.191 | 19.86 |
| 7 | 3.539 | 29.98 |
| 8 | 3.866 | 42.62 |
| 9 | 4.077 | 53.22 |
| 10 | 4.246 | 63.89 |
| 12 | 4.461 | 81.88 |
| 14 | 4.750 | 116.07 |
| 16 | 4.996 | 154.48 |
| 18 | 5.116 | 178.32 |
| 20 | 5.163 | 190.03 |
| 22 | 5.190 | 198.13 |
| 24 | 5.204 | 203.23 |
| 26 | 5.210 | 205.95 |
| 28 | 5.214 | 207.77 |
| 30 | 5.214 | 208.00 |
| all | 5.222 | 221.55 |

A complete set of bands would give about the cell's 268 electrons, so 46 are missing, all in transitions above 19.24 eV. One electron's strength at the energy ΔE adds (4π e² ħ²/mV)/ΔE² = 1.43 eV²/ΔE² to the static permittivity. So the permittivity here is too low, by at most 46 × 1.43/19.24² = 0.18, and by less as far as those transitions lie higher.

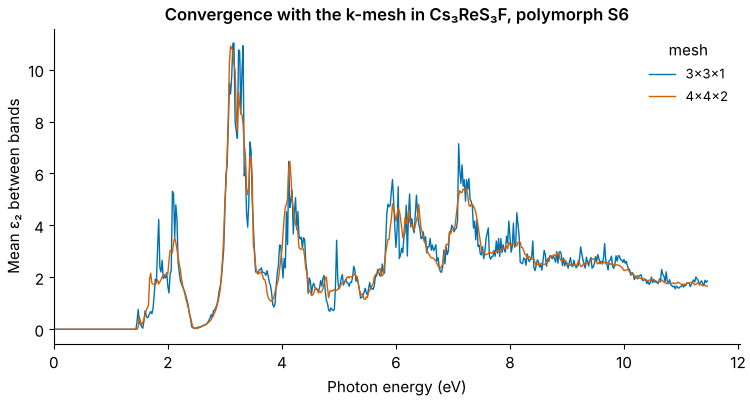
The mean ε₂ of transitions between bands on each k-mesh, as calculated, with no shift and no further smoothing.

#### The gap

The band edges were sought on the finer mesh and in a further run at the held density, at Γ and at the band edges' own points. These are VASP's levels in eV round the gap, where the edges and the least direct gap lie.

```
 k-point     2 :      -0.5000    0.0000    0.0000
  band No.  band energies     occupation
    133       3.0895      2.00000
    134       3.2111      2.00000
    135       4.7139      0.00000
    136       4.7678      0.00000
 k-point     3 :       0.0000    0.0000    0.0000
  band No.  band energies     occupation
    133       2.8478      2.00000
    134       2.9169      2.00000
    135       4.4470      0.00000
    136       4.9277      0.00000
 k-point     1 :       0.2500    0.0000    0.0000
  band No.  band energies     occupation
    133       2.9743      2.00000
    134       3.0759      2.00000
    135       4.5542      0.00000
    136       4.8834      0.00000
```

So r²SCAN+rVV10 has the valence top at (-0.5, 0, 0) and the conduction bottom at Γ, and its gap is 4.4470 − 3.2111 = 1.236 eV. The least direct gap is 1.478 eV, at (0.25, 0, 0).

A semilocal functional tends to make gaps too narrow, so the levels were calculated again in the hybrid HSE06. A gap needs fewer k-points than a spectrum does. It was run at 500 eV on a 3×2×1 mesh, with the band edges' own points added at no weight where the mesh lacks them. r²SCAN was run first with the same settings and no rVV10, to give the starting orbitals and a gap to compare with.

```
 k-point     5 :      -0.5000    0.0000    0.0000
  band No.  band energies     occupation
    129       2.7791      2.00000
    130       2.9001      2.00000
    131       4.3974      0.00000
    132       4.4498      0.00000
 k-point     1 :       0.0000    0.0000    0.0000
  band No.  band energies     occupation
    129       2.5396      2.00000
    130       2.6088      2.00000
    131       4.1384      0.00000
    132       4.6109      0.00000
 k-point     2 :       0.3333    0.0000    0.0000
  band No.  band energies     occupation
    129       2.7232      2.00000
    130       2.8349      2.00000
    131       4.3018      0.00000
    132       4.5332      0.00000
```

Its gap is 4.1384 − 2.9001 = 1.238 eV, and its least direct gap among these few points 1.467 eV. The hybrid then took these settings and cycles.

```
ENCUT = 500
NBANDS = 160
GGA = PE
LHFCALC = True
HFSCREEN = 0.20787
PRECFOCK = Fast
```

```
       N       E                     dE             d eps       ncg     rms          rms(c)
DAV:   1    -0.208119302525E+03   -0.20812E+03   -0.48581E+00  2448   0.102E+01    0.346E+01
DAV:   2    -0.208120276486E+03   -0.97396E-03   -0.48276E-01  2832   0.494E+00    0.363E+01
DAV:   3    -0.208117145440E+03    0.31310E-02   -0.72460E-02  2960   0.199E+00    0.286E+01
DAV:   4    -0.208114958471E+03    0.21870E-02   -0.12371E-02  2656   0.551E-01    0.219E+01
DAV:   5    -0.208111977430E+03    0.29810E-02   -0.40114E-03  1808   0.272E-01    0.167E+01
DAV:   6    -0.208111605213E+03    0.37222E-03   -0.32437E-03  1792   0.276E-01    0.127E+01
DAV:   7    -0.208111477078E+03    0.12813E-03   -0.69349E-04  1072   0.305E-01
   1 F= -.20811148E+03 E0= -.20811148E+03  d E =-.233788E-17
```

These are its levels at every point that was run.

```
 k-point     1 :       0.0000    0.0000    0.0000
  band No.  band energies     occupation
    129       2.1529      2.00000
    130       2.2251      2.00000
    131       4.3386      0.00000
    132       4.8410      0.00000
 k-point     2 :       0.3333    0.0000    0.0000
  band No.  band energies     occupation
    129       2.3471      2.00000
    130       2.4655      2.00000
    131       4.5126      0.00000
    132       4.7491      0.00000
 k-point     3 :       0.0000    0.5000    0.0000
  band No.  band energies     occupation
    129       2.1612      2.00000
    130       2.3607      2.00000
    131       4.4960      0.00000
    132       4.5513      0.00000
 k-point     4 :       0.3333    0.5000    0.0000
  band No.  band energies     occupation
    129       2.3523      2.00000
    130       2.4992      2.00000
    131       4.5760      0.00000
    132       4.6813      0.00000
 k-point     5 :      -0.5000    0.0000    0.0000
  band No.  band energies     occupation
    129       2.4049      2.00000
    130       2.5335      2.00000
    131       4.6202      0.00000
    132       4.6531      0.00000
```

The valence top lies at (-0.5, 0, 0) and the conduction bottom at Γ, so the gap is 4.3386 − 2.5335 = 1.805 eV. Among these points the least direct gap is 2.047 eV, at (0.333, 0, 0). At the same settings the hybrid thus changes the gap by +0.567 eV. Those settings, with no rVV10, a lower cutoff and fewer points, take the gap from r²SCAN+rVV10's 1.236 to 1.238 eV, which no error bar here covers. Against the gap of the spectrum's own bands, HSE06's lies 1.8051 − 1.2359 = 0.5692 eV higher. Moving all their empty levels up by that puts their least direct gap at 1.478 + 0.569 = 2.05 eV.

For an error bar both were run again on a 2×2×1 mesh. First r²SCAN, then HSE06:

```
 k-point     2 :       0.5000    0.0000    0.0000
  band No.  band energies     occupation
    129       2.7798      2.00000
    130       2.9009      2.00000
    131       4.3977      0.00000
    132       4.4500      0.00000
 k-point     1 :       0.0000    0.0000    0.0000
  band No.  band energies     occupation
    129       2.5402      2.00000
    130       2.6095      2.00000
    131       4.1387      0.00000
    132       4.6112      0.00000
```

```
 k-point     2 :       0.5000    0.0000    0.0000
  band No.  band energies     occupation
    129       2.4041      2.00000
    130       2.5327      2.00000
    131       4.6208      0.00000
    132       4.6541      0.00000
 k-point     1 :       0.0000    0.0000    0.0000
  band No.  band energies     occupation
    129       2.1539      2.00000
    130       2.2262      2.00000
    131       4.3390      0.00000
    132       4.8414      0.00000
```

Here the gaps are 4.1387 − 2.9009 = 1.238 eV and 4.3390 − 2.5327 = 1.806 eV, so the hybrid's change is +0.569 eV. HSE06's gaps on the two meshes differ by |1.8051 − 1.8063| = 0.0012 eV.

Heavy atoms' orbitals make up part of the band edges, so r²SCAN was also run with spinors and spin–orbit coupling, self-consistently on a 2×2×1 mesh with the band edges' own points added. Without the coupling it gave edges that are already printed above. These are the edges with it, where each level holds one electron.

```
 k-point     2 :       0.5000    0.0000    0.0000
  band No.  band energies     occupation
    257       2.8047      1.00000
    258       2.8047      1.00000
    259       2.9175      1.00000
    260       2.9175      1.00000
    261       4.2766      0.00000
    262       4.2766      0.00000
    263       4.3785      0.00000
    264       4.3785      0.00000
 k-point     1 :       0.0000    0.0000    0.0000
  band No.  band energies     occupation
    257       2.5714      1.00000
    258       2.5714      1.00000
    259       2.6479      1.00000
    260       2.6479      1.00000
    261       4.0984      0.00000
    262       4.0984      0.00000
    263       4.5013      0.00000
    264       4.5013      0.00000
```

The gap goes from 4.1387 − 2.9009 = 1.238 eV to 4.0984 − 2.9175 = 1.181 eV, a change of -0.057 eV. Added to HSE06's gap, that gives 1.75 eV. The spectrum below leaves the coupling out.

#### Which transitions are allowed

A transition's oscillator strength along an axis is f = ΔE |r|² / (ħ²/2m), with r the dipole between its two states, read from VASP's file WAVEDER. It is added up over degenerate levels, for one spin. ħ²/2m is 3.810 eV Å². Here and below, physical constants are CODATA's. V1 is the highest filled band and C1 the lowest empty one. Here a transition counts as allowed if f reaches 0.05 along some axis, as forbidden if it stays under 0.001, and as weak in between. These are the lowest at the points of the further run, among those from at most the 11 highest filled bands to at most the 7 lowest empty ones, with r²SCAN+rVV10's own energies.

At (0.25, 0, 0):

| ΔE (eV) | From | To | r² along x, y, z (Å²) | f along x | f along y | f along z | Kind |
| --- | --- | --- | --- | --- | --- | --- | --- |
| 1.478 | V1 (Re d 61% and S p 30%) | C1 (Re d 67% and S p 17%) | 0.0004, 0.0456, 0.0354 | 0.0001 | 0.0177 | 0.0137 | weak |
| 1.580 | V2 (Re d 61% and S p 30%) | C1 (Re d 67% and S p 17%) | 0.0052, 0.0480, 0.0512 | 0.0022 | 0.0199 | 0.0212 | weak |
| 1.655 | V3 (Re d 62% and S p 29%) | C1 (Re d 67% and S p 17%) | 0.0058, 0.0071, 0.0004 | 0.0025 | 0.0031 | 0.0002 | weak |
| 1.705 | V4 (Re d 61% and S p 29%) | C1 (Re d 67% and S p 17%) | 0.0197, 0.0006, 0.0156 | 0.0088 | 0.0003 | 0.0070 | weak |
| 1.808 | V1 (Re d 61% and S p 30%) | C2 (Re d 66% and S p 23%) | 0.0075, 0.0707, 0.0042 | 0.0036 | 0.0335 | 0.0020 | weak |
| 1.848 | V1 (Re d 61% and S p 30%) | C3 (Re d 74% and S p 19%) | 0.0076, 0.0173, 0.0177 | 0.0037 | 0.0084 | 0.0086 | weak |
| 1.888 | V1 (Re d 61% and S p 30%) | C4 (Re d 75% and S p 18%) | 0.0081, 0.3319, 0.0024 | 0.0040 | 0.1645 | 0.0012 | allowed |
| 1.909 | V2 (Re d 61% and S p 30%) | C2 (Re d 66% and S p 23%) | 0.0106, 0.0353, 0.0015 | 0.0053 | 0.0177 | 0.0008 | weak |
| 1.950 | V2 (Re d 61% and S p 30%) | C3 (Re d 74% and S p 19%) | 0.0052, 0.3516, 0.0045 | 0.0027 | 0.1799 | 0.0023 | allowed |
| 1.956 | V1 (Re d 61% and S p 30%) | C5 (Re d 75% and S p 18%) | 0.0022, 0.1244, 0.0051 | 0.0011 | 0.0639 | 0.0026 | allowed |
| 1.971 | V1 (Re d 61% and S p 30%) | C6 (Re d 73% and S p 19%) | 0.0004, 0.0090, 0.0164 | 0.0002 | 0.0046 | 0.0085 | weak |
| 1.984 | V3 (Re d 62% and S p 29%) | C2 (Re d 66% and S p 23%) | 0.0031, 0.0085, 0.0036 | 0.0016 | 0.0044 | 0.0019 | weak |

At (-0.5, 0, 0):

| ΔE (eV) | From | To | r² along x, y, z (Å²) | f along x | f along y | f along z | Kind |
| --- | --- | --- | --- | --- | --- | --- | --- |
| 1.503 | V1 (Re d 59% and S p 33%) | C1 (Re d 69% and S p 20%) | 0.0026, 0.1879, 0.0032 | 0.0010 | 0.0741 | 0.0013 | allowed |
| 1.557 | V1 (Re d 59% and S p 33%) | C2 (Re d 74% and S p 16%) | 0.0004, 0.1161, 0.0002 | 0.0002 | 0.0474 | 0.0001 | weak |
| 1.620 | V1 (Re d 59% and S p 33%) | C3 (Re d 71% and S p 19%) | 0.0285, 0.3646, 0.0015 | 0.0121 | 0.1551 | 0.0006 | allowed |
| 1.624 | V2 (Re d 59% and S p 31%) | C1 (Re d 69% and S p 20%) | 0.0000, 0.0080, 0.0125 | 0.0000 | 0.0034 | 0.0053 | weak |
| 1.678 | V2 (Re d 59% and S p 31%) | C2 (Re d 74% and S p 16%) | 0.0222, 0.7678, 0.0002 | 0.0098 | 0.3382 | 0.0001 | allowed |
| 1.705 | V1 (Re d 59% and S p 33%) | C4 (Re d 75% and S p 17%) | 0.0430, 0.4263, 0.0232 | 0.0192 | 0.1908 | 0.0104 | allowed |
| 1.738 | V1 (Re d 59% and S p 33%) | C5 (Re d 76% and S p 16%) | 0.0024, 0.2970, 0.0014 | 0.0011 | 0.1354 | 0.0006 | allowed |
| 1.742 | V2 (Re d 59% and S p 31%) | C3 (Re d 71% and S p 19%) | 0.0121, 0.3878, 0.0017 | 0.0056 | 0.1773 | 0.0008 | allowed |
| 1.742 | V3 (Re d 61% and S p 30%) | C1 (Re d 69% and S p 20%) | 0.0001, 0.0016, 0.0135 | 0.0001 | 0.0007 | 0.0062 | weak |
| 1.779 | V1 (Re d 59% and S p 33%) | C6 (Re d 77% and S p 16%) | 0.0004, 0.0223, 0.0115 | 0.0002 | 0.0104 | 0.0054 | weak |
| 1.791 | V4 (Re d 61% and S p 30%) | C1 (Re d 69% and S p 20%) | 0.0038, 0.0003, 0.0016 | 0.0018 | 0.0001 | 0.0007 | weak |
| 1.796 | V3 (Re d 61% and S p 30%) | C2 (Re d 74% and S p 16%) | 0.0118, 0.0287, 0.0001 | 0.0055 | 0.0135 | 0.0000 | weak |

At Γ:

| ΔE (eV) | From | To | r² along x, y, z (Å²) | f along x | f along y | f along z | Kind |
| --- | --- | --- | --- | --- | --- | --- | --- |
| 1.530 | V1 (Re d 63% and S p 27%) | C1 (Re d 66% and S p 16%) | 0.0008, 0.0000, 0.0528 | 0.0003 | 0.0000 | 0.0212 | weak |
| 1.599 | V2 (Re d 63% and S p 27%) | C1 (Re d 66% and S p 16%) | 0.0008, 0.0000, 0.0532 | 0.0003 | 0.0000 | 0.0223 | weak |
| 1.644 | V3 (Re d 63% and S p 26%) | C1 (Re d 66% and S p 16%) | 0.0053, 0.0000, 0.0022 | 0.0023 | 0.0000 | 0.0009 | weak |
| 1.693 | V4 (Re d 62% and S p 27%) | C1 (Re d 66% and S p 16%) | 0.0265, 0.0000, 0.0285 | 0.0118 | 0.0000 | 0.0127 | weak |
| 2.011 | V1 (Re d 63% and S p 27%) | C2 (Re d 62% and S p 26%) | 0.0000, 0.0000, 0.0071 | 0.0000 | 0.0000 | 0.0038 | weak |
| 2.080 | V2 (Re d 63% and S p 27%) | C2 (Re d 62% and S p 26%) | 0.0031, 0.0000, 0.0035 | 0.0017 | 0.0000 | 0.0019 | weak |
| 2.082 | V1 (Re d 63% and S p 27%) | C3 (Re d 77% and S p 17%) | 0.0000, 0.0689, 0.0000 | 0.0000 | 0.0377 | 0.0000 | weak |
| 2.125 | V3 (Re d 63% and S p 26%) | C2 (Re d 62% and S p 26%) | 0.0012, 0.0000, 0.0013 | 0.0007 | 0.0000 | 0.0008 | forbidden |
| 2.141 | V1 (Re d 63% and S p 27%) | C4 (Re d 77% and S p 18%) | 0.0000, 0.0793, 0.0000 | 0.0000 | 0.0445 | 0.0000 | weak |
| 2.151 | V2 (Re d 63% and S p 27%) | C3 (Re d 77% and S p 17%) | 0.0000, 0.0954, 0.0000 | 0.0000 | 0.0539 | 0.0000 | allowed |
| 2.159 | V1 (Re d 63% and S p 27%) | C5 (Re d 65% and S p 25%) | 0.0045, 0.0000, 0.0326 | 0.0025 | 0.0000 | 0.0185 | weak |
| 2.173 | V4 (Re d 62% and S p 27%) | C2 (Re d 62% and S p 26%) | 0.0009, 0.0000, 0.0003 | 0.0005 | 0.0000 | 0.0002 | forbidden |

The lowest transition, at (0.25, 0, 0), goes from Re d 61% and S p 30% to Re d 67% and S p 17%. It is weak, with f = 0.018 along y. The lowest allowed one at the points listed lies 0.025 eV higher, at (-0.5, 0, 0).

#### The spectrum

These are rows of VASP's imaginary part, every 0.1 eV and then every 0.5, on the 4×4×2 mesh, from just under the gap, before any shift.

```
  frequency dependent IMAGINARY DIELECTRIC FUNCTION (independent particle, no local field effects) density-density
     E(ev)      X         Y         Z        XY        YZ        ZX
    1.200000    0.000000    0.000000    0.000000    0.000000    0.000000    0.000000
    1.300000    0.000000    0.000000    0.000000    0.000000    0.000000    0.000000
    1.400000    0.000000    0.000000    0.000000    0.000000    0.000000    0.000000
    1.500000    0.027096    1.324421    0.315089   -0.000000   -0.000000   -0.005523
    1.600000    0.463150    0.679570    0.497672   -0.000000   -0.000000    0.029111
    1.700000    0.399164    5.593790    0.390841   -0.000000   -0.000000   -0.060630
    1.800000    0.519157    4.305104    0.570626   -0.000000   -0.000000   -0.166069
    1.900000    0.342390    5.380711    0.459548   -0.000000   -0.000000   -0.093740
    2.000000    0.265510    5.720031    0.306780   -0.000000   -0.000000   -0.030157
    2.100000    0.202932    9.654113    0.208194   -0.000000   -0.000000   -0.015314
    2.200000    0.128678    7.230094    0.135105   -0.000000   -0.000000   -0.015605
    2.300000    0.043302    3.974162    0.051110   -0.000000   -0.000000   -0.007836
    2.400000    0.005237    1.337958    0.006629   -0.000000   -0.000000   -0.000124
    2.500000    0.013995    0.058972    0.009854   -0.000000   -0.000000   -0.005218
    2.600000    0.052944    0.213766    0.054609   -0.000000   -0.000000   -0.018876
    2.700000    0.152738    0.398016    0.171976   -0.000000   -0.000000   -0.065983
    2.800000    0.517192    0.584413    0.491274   -0.000000   -0.000000   -0.008718
    2.900000    1.838232    0.792457    1.174045    0.000000    0.000000   -0.099863
    3.000000    7.017152    1.492663    7.133348    0.000000    0.000000   -0.140323
    3.100000   13.743749    2.936301   15.017772    0.000000    0.000000   -3.443422
    3.200000   10.857823    4.981349    8.511700    0.000000    0.000000    2.728160
    3.300000   10.517722    5.559727    9.426408    0.000000    0.000000    1.416821
    3.400000    5.265455    6.915499    3.664144   -0.000000   -0.000000   -1.884190
    3.500000    1.026936    5.263795    2.718345   -0.000000   -0.000000   -1.044232
    3.600000    0.938087    3.714260    1.778895   -0.000000   -0.000000    0.113146
    3.700000    1.975729    1.934242    1.832515    0.000000    0.000000    0.231982
    3.800000    1.078276    0.903214    1.277035    0.000000    0.000000   -0.064624
    3.900000    2.188060    0.262384    2.373684    0.000000    0.000000   -0.181636
    4.000000    3.981944    0.168982    4.986243    0.000000    0.000000   -1.242531
    4.100000    7.283419    0.171763    7.384148    0.000000   -0.000000   -2.919327
    4.200000    6.663079    0.109605    7.234307    0.000000    0.000000    1.026090
    4.300000    5.244096    0.095639    3.765931    0.000000    0.000000    0.264145
    4.400000    4.613111    0.154453    3.579729    0.000000    0.000000    0.827226
    4.500000    1.670678    0.159311    2.528905    0.000000    0.000000   -0.396400
    4.600000    2.231091    0.236512    2.266811    0.000000    0.000000   -0.349378
    4.700000    1.884312    0.645979    1.941747    0.000000   -0.000000   -0.611322
    4.800000    1.561623    1.050550    2.217950    0.000000   -0.000000   -0.534529
    4.900000    1.161353    2.027157    1.324643   -0.000000   -0.000000   -0.131818
    5.000000    1.121927    2.482030    1.224941   -0.000000   -0.000000   -0.040119
    5.100000    1.330089    2.762445    1.469145   -0.000000   -0.000000    0.072018
    5.200000    1.339920    3.201192    1.624691   -0.000000   -0.000000    0.187708
    5.300000    1.136628    3.782081    1.056722   -0.000000   -0.000000    0.012611
    5.400000    0.807788    2.079392    0.949918   -0.000000   -0.000000   -0.132764
    5.500000    0.948610    1.457120    1.106778   -0.000000   -0.000000   -0.218011
    5.600000    1.563857    1.696059    1.889242   -0.000000   -0.000000   -0.420819
    5.700000    2.428508    2.034787    2.554055    0.000000   -0.000000   -0.559019
    5.800000    3.018652    1.530185    2.910278    0.000000    0.000000   -0.187243
    5.900000    4.676217    1.592946    5.620070    0.000000    0.000000    0.080345
    6.000000    4.598861    2.479353    5.262319    0.000000   -0.000000   -1.052774
    6.100000    3.790720    3.238938    4.813760    0.000000   -0.000000   -0.918386
    6.200000    4.026785    4.082870    3.524433   -0.000000   -0.000000   -0.153200
    6.300000    3.677827    3.756720    4.368802   -0.000000    0.000000    0.191297
    6.400000    6.686136    3.585899    4.426850    0.000000    0.000000    2.246397
    6.500000    3.729781    3.444795    3.006128    0.000000    0.000000    0.699835
    6.600000    2.642915    3.357450    2.411272   -0.000000    0.000000    0.310305
    6.700000    2.209824    3.320844    2.353158   -0.000000   -0.000000    0.095861
    6.800000    2.291972    2.633995    2.359771   -0.000000   -0.000000    0.052801
    6.900000    3.763771    2.474870    3.497739    0.000000    0.000000   -0.262167
    7.000000    4.520079    2.339015    4.694517    0.000000    0.000000    0.291573
    7.100000    6.065770    2.528004    6.457801    0.000000    0.000000    0.367027
    7.200000    7.467697    3.083524    5.290892    0.000000    0.000000   -0.081595
    7.300000    5.326024    4.315564    4.514921    0.000000    0.000000    0.088232
    7.400000    4.790208    4.054106    4.722095    0.000000    0.000000    0.401964
    7.500000    2.893482    3.320594    2.951479   -0.000000    0.000000    0.157610
    7.600000    2.744778    3.423598    2.518772   -0.000000    0.000000    0.360170
    7.700000    3.050374    3.268315    2.636189   -0.000000    0.000000    0.196564
    7.800000    2.729652    3.402091    2.758194   -0.000000   -0.000000    0.140312
    7.900000    2.700958    3.653765    2.878575   -0.000000   -0.000000    0.006427
    8.000000    2.852355    3.716818    3.158989   -0.000000   -0.000000   -0.028523
    8.100000    2.831375    3.630458    3.083038   -0.000000   -0.000000   -0.080605
    8.200000    3.092969    3.048366    3.135741    0.000000    0.000000    0.057876
    8.300000    2.906476    2.491119    2.732916    0.000000    0.000000    0.041542
    8.400000    2.735042    2.438962    2.890197    0.000000    0.000000    0.128277
    8.500000    2.414171    2.459254    2.549796   -0.000000   -0.000000   -0.052078
    8.600000    2.356568    2.659392    2.462838   -0.000000    0.000000    0.117370
    8.700000    2.745077    2.605950    2.817197    0.000000   -0.000000   -0.121986
    8.800000    2.685155    2.679608    3.114715   -0.000000   -0.000000   -0.240693
    8.900000    2.547888    2.614576    2.710872   -0.000000   -0.000000   -0.029742
    9.000000    2.429508    2.582434    2.620438   -0.000000   -0.000000   -0.076249
    9.100000    2.439013    2.365518    2.529608    0.000000   -0.000000   -0.075884
    9.200000    2.655539    2.612169    2.873642    0.000000    0.000000   -0.031304
    9.300000    2.493555    2.610233    2.625279   -0.000000   -0.000000   -0.166529
    9.400000    2.522992    2.653354    2.635673   -0.000000   -0.000000   -0.139319
    9.500000    2.486994    2.832306    2.566780   -0.000000   -0.000000   -0.152226
    9.600000    2.512728    2.723468    2.522006   -0.000000   -0.000000   -0.051342
    9.700000    2.470838    2.877765    2.417054   -0.000000   -0.000000    0.062700
    9.800000    2.320583    2.730240    2.228912   -0.000000   -0.000000    0.006302
    9.900000    2.268879    2.699895    2.409478   -0.000000    0.000000    0.118783
   10.000000    2.017573    2.438016    2.267457   -0.000000   -0.000000   -0.024936
   10.100000    1.979890    2.287898    2.295074   -0.000000   -0.000000   -0.004117
   10.200000    1.831750    2.103919    1.956261   -0.000000   -0.000000    0.032839
   10.300000    1.755682    2.168554    1.921695   -0.000000   -0.000000   -0.011184
   10.400000    1.774627    2.010085    1.806298   -0.000000   -0.000000    0.001359
   10.500000    1.862263    2.043564    1.883353   -0.000000    0.000000    0.132180
   10.600000    1.675688    2.049614    1.733590   -0.000000   -0.000000    0.068788
   10.700000    1.702320    1.940973    1.770930   -0.000000   -0.000000   -0.018440
   10.800000    1.779652    1.766543    1.755059    0.000000    0.000000    0.026317
   10.900000    1.564302    2.010262    1.687741   -0.000000   -0.000000   -0.007336
   11.000000    1.544743    2.041983    1.652556   -0.000000   -0.000000   -0.020353
   11.100000    1.579469    2.021017    1.585920   -0.000000   -0.000000   -0.001151
   11.200000    1.692103    2.115430    1.573283   -0.000000   -0.000000    0.011750
   11.300000    1.614021    2.131740    1.705800   -0.000000   -0.000000   -0.041838
   11.400000    1.439782    1.986747    1.583398   -0.000000   -0.000000   -0.016411
   11.500000    1.515925    1.910388    1.575083   -0.000000   -0.000000    0.025872
   12.000000    1.962818    2.250873    1.856002   -0.000000   -0.000000    0.034702
   12.500000    3.254358    3.861348    2.538404   -0.000000   -0.000000   -0.008509
   13.000000    2.901873    3.581012    3.017475   -0.000000   -0.000000   -0.154981
   13.500000    2.977130    3.465972    2.838513   -0.000000   -0.000000   -0.154101
   14.000000    3.588427    2.398734    3.109289    0.000000    0.000000   -0.086232
   14.500000    3.202281    3.039545    3.292481    0.000000    0.000000    0.056566
   15.000000    3.041290    2.933986    2.982805    0.000000    0.000000    0.588019
   15.500000    2.709359    3.104076    2.883334   -0.000000    0.000000    0.157125
   16.000000    2.258747    2.339389    2.351860   -0.000000    0.000000    0.039299
   16.500000    1.866807    2.287341    2.015833   -0.000000   -0.000000   -0.024836
   17.000000    1.416396    1.601150    1.537794   -0.000000   -0.000000   -0.042038
   17.500000    1.223832    1.297599    1.186445   -0.000000   -0.000000   -0.011974
   18.000000    0.925779    0.987964    0.932083   -0.000000   -0.000000   -0.025094
   18.500000    0.769355    0.885818    0.786571   -0.000000   -0.000000   -0.073386
   19.000000    0.646394    0.676411    0.638295   -0.000000    0.000000    0.017708
```

Every transition under 30 eV was moved up by the 0.569 eV that brings the gap to HSE06's, with its dipole kept, and ε₁ was found again. That takes the mean static permittivity from 5.22 to 4.77, with principal values from 4.61 to 4.92.

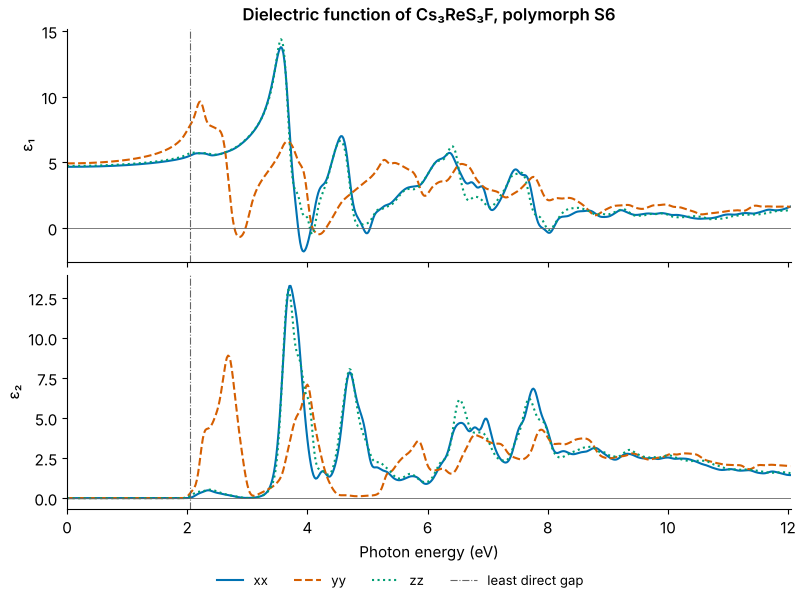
The real (top) and imaginary (bottom) diagonal parts of the dielectric tensor from independent transitions in r²SCAN+rVV10, moved up by 0.57 eV to HSE06's gap, smoothed by 0.05 eV.

The table gives the tensor that results, in the axes above, each value as a mean over 0.02 eV. The complex index is n + ik = √ε, the absorption coefficient is α = 4πk/λ, and the reflectance face on is |(√ε − 1)/(√ε + 1)|². In the table n, k and α are those of the mean of the tensor's diagonal, and R is the mean over its three principal polarisations.

| Energy (eV) | ε₁ xx | ε₁ yy | ε₁ zz | ε₁ xz | ε₂ xx | ε₂ yy | ε₂ zz | ε₂ xz | n | k | α (1/µm) | R (%) |
| --- | --- | --- | --- | --- | --- | --- | --- | --- | --- | --- | --- | --- |
| 0.0 | 4.66 | 4.92 | 4.72 | -0.08 | 0.00 | 0.00 | 0.00 | 0.00 | 2.184 | 0.000 | 0.00 | 13.8 |
| 0.5 | 4.69 | 4.98 | 4.76 | -0.08 | 0.00 | 0.00 | 0.00 | 0.00 | 2.193 | 0.000 | 0.00 | 14.0 |
| 1.0 | 4.79 | 5.19 | 4.86 | -0.08 | 0.00 | 0.00 | 0.00 | 0.00 | 2.225 | 0.000 | 0.00 | 14.4 |
| 1.1 | 4.82 | 5.26 | 4.90 | -0.08 | 0.00 | 0.00 | 0.00 | 0.00 | 2.234 | 0.000 | 0.00 | 14.6 |
| 1.2 | 4.86 | 5.34 | 4.93 | -0.09 | 0.00 | 0.00 | 0.00 | 0.00 | 2.245 | 0.000 | 0.00 | 14.7 |
| 1.3 | 4.90 | 5.43 | 4.97 | -0.09 | 0.00 | 0.00 | 0.00 | 0.00 | 2.258 | 0.000 | 0.00 | 14.9 |
| 1.4 | 4.94 | 5.54 | 5.02 | -0.09 | 0.00 | 0.00 | 0.00 | 0.00 | 2.273 | 0.000 | 0.00 | 15.1 |
| 1.5 | 4.99 | 5.68 | 5.08 | -0.09 | 0.00 | 0.00 | 0.00 | 0.00 | 2.291 | 0.000 | 0.00 | 15.4 |
| 1.6 | 5.05 | 5.85 | 5.14 | -0.09 | 0.00 | 0.00 | 0.00 | 0.00 | 2.312 | 0.000 | 0.00 | 15.7 |
| 1.7 | 5.11 | 6.06 | 5.21 | -0.10 | 0.00 | 0.00 | 0.00 | 0.00 | 2.337 | 0.000 | 0.00 | 16.0 |
| 1.8 | 5.19 | 6.33 | 5.30 | -0.10 | 0.00 | 0.00 | 0.00 | 0.00 | 2.368 | 0.000 | 0.00 | 16.4 |
| 1.9 | 5.29 | 6.72 | 5.41 | -0.11 | 0.00 | 0.00 | 0.00 | 0.00 | 2.409 | 0.000 | 0.00 | 17.0 |
| 2.0 | 5.41 | 7.38 | 5.59 | -0.12 | 0.00 | 0.00 | 0.00 | 0.00 | 2.475 | 0.000 | 0.00 | 17.9 |
| 2.1 | 5.62 | 7.86 | 5.70 | -0.13 | 0.03 | 0.41 | 0.27 | -0.01 | 2.529 | 0.047 | 1.00 | 18.6 |
| 2.2 | 5.65 | 9.94 | 5.63 | -0.14 | 0.32 | 1.56 | 0.45 | 0.01 | 2.663 | 0.146 | 3.25 | 20.2 |
| 2.3 | 5.74 | 7.69 | 5.78 | -0.23 | 0.43 | 4.40 | 0.44 | -0.10 | 2.553 | 0.344 | 8.02 | 20.1 |
| 2.4 | 5.48 | 7.67 | 5.59 | -0.05 | 0.46 | 4.44 | 0.53 | -0.13 | 2.525 | 0.359 | 8.73 | 19.7 |
| 2.5 | 5.59 | 7.39 | 5.58 | -0.03 | 0.33 | 5.50 | 0.43 | -0.08 | 2.521 | 0.413 | 10.48 | 20.3 |
| 2.6 | 5.70 | 7.51 | 5.69 | -0.05 | 0.24 | 8.07 | 0.26 | -0.02 | 2.571 | 0.555 | 14.64 | 22.1 |
| 2.7 | 5.86 | 2.77 | 5.89 | -0.08 | 0.19 | 9.93 | 0.18 | -0.02 | 2.321 | 0.739 | 20.23 | 24.1 |
| 2.8 | 6.07 | -0.74 | 6.11 | -0.08 | 0.09 | 6.10 | 0.11 | -0.01 | 2.022 | 0.520 | 14.76 | 24.3 |
| 2.9 | 6.40 | -0.75 | 6.43 | -0.10 | 0.03 | 3.12 | 0.03 | -0.01 | 2.024 | 0.262 | 7.69 | 22.9 |
| 3.0 | 6.80 | 0.33 | 6.84 | -0.12 | 0.00 | 0.45 | 0.00 | 0.00 | 2.158 | 0.035 | 1.07 | 15.9 |
| 3.1 | 7.31 | 2.37 | 7.35 | -0.14 | 0.02 | 0.10 | 0.02 | -0.01 | 2.383 | 0.010 | 0.30 | 15.7 |
| 3.2 | 7.99 | 3.36 | 8.02 | -0.18 | 0.09 | 0.28 | 0.10 | -0.04 | 2.541 | 0.030 | 0.98 | 18.1 |
| 3.3 | 8.99 | 4.04 | 8.94 | -0.15 | 0.22 | 0.46 | 0.22 | -0.07 | 2.706 | 0.055 | 1.84 | 20.4 |
| 3.4 | 10.60 | 4.65 | 10.37 | -0.22 | 0.75 | 0.66 | 0.65 | 0.01 | 2.925 | 0.118 | 4.05 | 23.2 |
| 3.5 | 13.14 | 5.39 | 13.30 | -0.38 | 2.79 | 0.98 | 1.81 | -0.37 | 3.270 | 0.284 | 10.07 | 27.3 |
| 3.6 | 14.29 | 6.45 | 14.94 | -0.81 | 8.81 | 1.16 | 8.78 | -0.04 | 3.558 | 0.878 | 32.03 | 32.3 |
| 3.7 | 7.47 | 6.42 | 5.73 | 4.15 | 14.52 | 3.34 | 14.45 | -0.38 | 3.093 | 1.741 | 65.28 | 37.1 |
| 3.8 | 3.17 | 5.64 | 3.18 | 0.30 | 11.82 | 5.10 | 8.42 | 3.72 | 2.583 | 1.635 | 62.97 | 32.3 |
| 3.9 | -2.38 | 4.66 | 1.00 | -3.03 | 7.40 | 5.17 | 9.74 | -0.13 | 2.075 | 1.792 | 70.84 | 37.7 |
| 4.0 | -1.37 | 2.59 | 3.61 | -1.86 | 3.19 | 9.46 | 5.70 | -2.21 | 1.992 | 1.536 | 62.26 | 38.0 |
| 4.1 | 0.88 | -0.18 | -0.98 | 1.17 | 1.35 | 4.64 | 2.15 | -0.91 | 1.146 | 1.185 | 49.25 | 24.4 |
| 4.2 | 3.35 | -0.64 | 2.15 | 0.35 | 1.63 | 3.06 | 1.92 | 0.38 | 1.477 | 0.747 | 31.78 | 16.9 |
| 4.3 | 3.17 | -0.10 | 3.03 | -0.45 | 1.62 | 1.52 | 1.57 | 0.14 | 1.517 | 0.518 | 22.58 | 13.8 |
| 4.4 | 4.98 | 0.65 | 4.92 | -0.64 | 1.24 | 0.68 | 1.43 | -0.17 | 1.899 | 0.294 | 13.13 | 11.6 |
| 4.5 | 6.41 | 1.48 | 6.57 | -0.98 | 2.36 | 0.17 | 3.06 | -0.07 | 2.235 | 0.417 | 19.04 | 14.6 |
| 4.6 | 7.51 | 2.16 | 6.71 | -1.49 | 5.87 | 0.21 | 5.97 | -2.53 | 2.474 | 0.811 | 37.82 | 19.6 |
| 4.7 | 4.12 | 2.53 | 3.83 | 2.62 | 9.31 | 0.17 | 9.54 | -1.38 | 2.317 | 1.368 | 65.19 | 26.3 |
| 4.8 | 1.10 | 2.92 | 0.15 | 0.61 | 6.34 | 0.11 | 6.09 | 0.55 | 1.702 | 1.227 | 59.71 | 24.1 |
| 4.9 | 0.50 | 3.29 | 0.45 | 0.73 | 5.10 | 0.12 | 4.04 | 0.62 | 1.550 | 0.995 | 49.41 | 21.5 |
| 5.0 | -0.96 | 3.64 | 0.25 | -0.60 | 3.24 | 0.18 | 3.36 | 0.42 | 1.310 | 0.861 | 43.63 | 22.0 |
| 5.1 | 1.14 | 4.05 | 0.90 | -0.14 | 1.70 | 0.15 | 2.08 | -0.22 | 1.491 | 0.439 | 22.69 | 11.2 |
| 5.2 | 1.21 | 4.67 | 1.51 | -0.13 | 1.74 | 0.24 | 2.39 | -0.26 | 1.631 | 0.447 | 23.55 | 12.0 |
| 5.3 | 1.80 | 5.63 | 1.61 | 0.15 | 1.71 | 1.51 | 1.80 | -0.50 | 1.798 | 0.465 | 25.00 | 12.0 |
| 5.4 | 1.86 | 5.18 | 1.61 | 0.45 | 1.31 | 1.27 | 1.48 | -0.31 | 1.742 | 0.388 | 21.24 | 10.4 |
| 5.5 | 2.39 | 4.91 | 2.25 | 0.33 | 1.10 | 2.20 | 1.21 | -0.10 | 1.831 | 0.411 | 22.93 | 10.3 |
| 5.6 | 2.91 | 4.70 | 2.87 | 0.28 | 1.21 | 2.60 | 1.27 | -0.03 | 1.920 | 0.441 | 25.03 | 11.7 |
| 5.7 | 3.17 | 4.45 | 3.05 | 0.24 | 1.40 | 2.79 | 1.63 | 0.13 | 1.951 | 0.497 | 28.73 | 12.7 |
| 5.8 | 3.23 | 4.14 | 2.88 | -0.06 | 1.33 | 3.42 | 1.33 | 0.12 | 1.923 | 0.527 | 30.98 | 12.6 |
| 5.9 | 3.25 | 2.36 | 3.36 | -0.13 | 1.02 | 3.60 | 1.06 | -0.05 | 1.807 | 0.524 | 31.34 | 12.6 |
| 6.0 | 4.07 | 2.38 | 4.07 | -0.14 | 0.85 | 1.95 | 0.97 | -0.18 | 1.902 | 0.331 | 20.12 | 11.5 |
| 6.1 | 4.88 | 3.27 | 4.88 | -0.20 | 1.21 | 1.86 | 1.32 | -0.29 | 2.113 | 0.347 | 21.44 | 14.1 |
| 6.2 | 5.29 | 3.59 | 5.14 | 0.02 | 2.12 | 1.74 | 2.30 | -0.64 | 2.212 | 0.464 | 29.17 | 16.0 |
| 6.3 | 5.33 | 3.38 | 5.09 | 0.37 | 2.48 | 1.87 | 2.35 | -0.44 | 2.205 | 0.506 | 32.32 | 16.2 |
| 6.4 | 6.01 | 4.04 | 6.40 | 0.36 | 4.13 | 1.42 | 3.70 | 0.16 | 2.426 | 0.636 | 41.24 | 19.7 |
| 6.5 | 4.68 | 4.86 | 5.36 | -0.46 | 4.73 | 1.90 | 7.06 | -0.37 | 2.420 | 0.942 | 62.09 | 23.1 |
| 6.6 | 3.85 | 4.91 | 2.93 | 0.02 | 4.79 | 2.90 | 5.92 | -1.47 | 2.223 | 1.021 | 68.31 | 22.6 |
| 6.7 | 3.67 | 4.80 | 2.14 | 1.34 | 3.51 | 3.57 | 3.79 | -0.50 | 2.074 | 0.874 | 59.35 | 20.4 |
| 6.8 | 2.94 | 3.69 | 2.37 | 1.42 | 4.90 | 4.01 | 4.22 | 0.17 | 2.038 | 1.074 | 74.04 | 22.4 |
| 6.9 | 3.65 | 3.32 | 2.11 | 1.58 | 3.83 | 3.87 | 4.10 | 0.76 | 1.999 | 0.984 | 68.79 | 20.5 |
| 7.0 | 1.27 | 2.95 | 1.38 | -0.15 | 5.06 | 3.53 | 3.68 | 1.49 | 1.784 | 1.147 | 81.37 | 21.1 |
| 7.1 | 1.28 | 2.83 | 1.69 | -0.37 | 3.30 | 3.42 | 2.79 | 0.52 | 1.680 | 0.943 | 67.85 | 17.2 |
| 7.2 | 2.02 | 2.74 | 2.39 | -0.24 | 2.44 | 3.44 | 2.36 | 0.22 | 1.735 | 0.791 | 57.74 | 14.4 |
| 7.3 | 2.94 | 2.18 | 2.99 | -0.09 | 2.13 | 2.97 | 2.35 | 0.05 | 1.785 | 0.695 | 51.40 | 13.6 |
| 7.4 | 4.26 | 2.55 | 4.27 | -0.02 | 2.66 | 2.61 | 2.77 | 0.00 | 2.032 | 0.659 | 49.46 | 15.8 |
| 7.5 | 4.72 | 2.79 | 4.08 | 0.20 | 4.48 | 2.49 | 3.70 | -0.17 | 2.135 | 0.833 | 63.31 | 18.6 |
| 7.6 | 3.99 | 3.24 | 4.35 | 0.32 | 4.44 | 2.36 | 5.04 | 0.34 | 2.166 | 0.911 | 70.18 | 19.8 |
| 7.7 | 3.52 | 3.66 | 1.99 | -0.07 | 6.45 | 2.69 | 6.76 | 0.45 | 2.142 | 1.237 | 96.57 | 24.9 |
| 7.8 | 0.61 | 4.07 | 0.96 | 0.12 | 6.91 | 4.09 | 5.24 | -0.05 | 1.951 | 1.387 | 109.67 | 27.8 |
| 7.9 | 0.01 | 2.82 | 1.02 | 0.28 | 4.99 | 4.44 | 4.99 | 0.28 | 1.769 | 1.358 | 108.77 | 26.6 |
| 8.0 | -0.47 | 2.00 | -0.38 | -0.03 | 4.44 | 3.74 | 4.14 | 0.43 | 1.502 | 1.368 | 110.96 | 27.2 |
| 8.1 | 0.11 | 2.26 | 0.18 | 0.01 | 2.71 | 3.31 | 2.78 | 0.20 | 1.397 | 1.049 | 86.09 | 20.2 |
| 8.2 | 0.90 | 2.26 | 0.92 | -0.14 | 2.90 | 3.49 | 2.47 | 0.34 | 1.518 | 0.973 | 80.84 | 17.1 |
| 8.3 | 0.82 | 2.34 | 1.37 | -0.18 | 2.95 | 3.30 | 2.64 | 0.16 | 1.555 | 0.953 | 80.18 | 16.9 |
| 8.4 | 1.03 | 2.31 | 1.52 | -0.23 | 2.71 | 3.49 | 2.88 | 0.14 | 1.589 | 0.952 | 81.09 | 16.8 |
| 8.5 | 1.28 | 2.01 | 1.56 | -0.18 | 2.86 | 3.73 | 2.96 | 0.01 | 1.611 | 0.988 | 85.12 | 17.4 |
| 8.6 | 1.28 | 1.74 | 1.44 | -0.08 | 2.89 | 3.75 | 3.16 | -0.05 | 1.593 | 1.025 | 89.32 | 18.0 |
| 8.7 | 1.42 | 1.32 | 1.35 | 0.01 | 3.03 | 3.65 | 3.21 | -0.01 | 1.569 | 1.049 | 92.51 | 18.5 |
| 8.8 | 1.10 | 0.85 | 0.91 | -0.01 | 3.24 | 2.98 | 3.03 | 0.11 | 1.446 | 1.067 | 95.14 | 18.8 |
| 8.9 | 0.82 | 1.25 | 1.20 | -0.02 | 2.87 | 2.63 | 2.92 | 0.11 | 1.431 | 0.980 | 88.41 | 16.7 |
| 9.0 | 0.79 | 1.48 | 0.89 | -0.24 | 2.65 | 2.53 | 2.71 | 0.08 | 1.394 | 0.944 | 86.07 | 16.1 |
| 9.1 | 1.06 | 1.73 | 1.23 | -0.06 | 2.37 | 2.51 | 2.64 | -0.01 | 1.447 | 0.866 | 79.86 | 14.2 |
| 9.2 | 1.44 | 1.68 | 1.41 | -0.21 | 2.51 | 2.60 | 2.52 | 0.15 | 1.495 | 0.851 | 79.34 | 14.0 |
| 9.3 | 1.22 | 1.76 | 1.43 | -0.23 | 2.77 | 2.65 | 2.92 | -0.21 | 1.519 | 0.916 | 86.33 | 15.6 |
| 9.4 | 1.07 | 1.74 | 0.99 | 0.07 | 2.75 | 2.93 | 3.02 | -0.07 | 1.489 | 0.974 | 92.79 | 16.8 |
| 9.5 | 1.02 | 1.54 | 0.95 | -0.04 | 2.52 | 2.71 | 2.70 | -0.02 | 1.425 | 0.928 | 89.35 | 15.6 |
| 9.6 | 1.11 | 1.42 | 0.94 | -0.03 | 2.45 | 2.47 | 2.57 | -0.10 | 1.398 | 0.893 | 86.90 | 14.7 |
| 9.7 | 1.12 | 1.61 | 1.08 | 0.00 | 2.50 | 2.40 | 2.51 | -0.06 | 1.422 | 0.868 | 85.33 | 14.2 |
| 9.8 | 0.99 | 1.70 | 0.93 | -0.05 | 2.40 | 2.53 | 2.50 | 0.05 | 1.408 | 0.879 | 87.35 | 14.6 |
| 9.9 | 1.17 | 1.74 | 1.12 | -0.04 | 2.49 | 2.50 | 2.55 | -0.19 | 1.447 | 0.867 | 87.03 | 14.3 |
| 10.0 | 1.08 | 1.79 | 1.06 | 0.03 | 2.57 | 2.74 | 2.71 | -0.15 | 1.464 | 0.913 | 92.55 | 15.4 |
| 10.1 | 0.96 | 1.54 | 0.86 | 0.18 | 2.41 | 2.70 | 2.52 | -0.09 | 1.396 | 0.911 | 93.21 | 15.2 |
| 10.2 | 0.97 | 1.61 | 0.83 | 0.16 | 2.52 | 2.76 | 2.38 | -0.02 | 1.402 | 0.910 | 94.13 | 15.3 |
| 10.3 | 0.90 | 1.44 | 0.79 | 0.09 | 2.51 | 2.77 | 2.37 | 0.05 | 1.378 | 0.925 | 96.56 | 15.5 |
| 10.4 | 0.77 | 1.32 | 0.91 | 0.09 | 2.38 | 2.74 | 2.31 | 0.07 | 1.354 | 0.914 | 96.37 | 15.2 |
| 10.5 | 0.71 | 1.11 | 0.82 | -0.05 | 2.25 | 2.71 | 2.36 | 0.04 | 1.319 | 0.926 | 98.51 | 15.4 |
| 10.6 | 0.77 | 1.05 | 0.87 | -0.02 | 2.07 | 2.37 | 2.40 | -0.05 | 1.293 | 0.881 | 94.65 | 14.3 |
| 10.7 | 0.71 | 1.15 | 0.62 | 0.02 | 1.95 | 2.30 | 2.19 | -0.06 | 1.251 | 0.859 | 93.14 | 14.0 |
| 10.8 | 0.79 | 1.21 | 0.74 | 0.04 | 1.87 | 2.18 | 2.13 | 0.05 | 1.258 | 0.819 | 89.63 | 12.9 |
| 10.9 | 0.94 | 1.18 | 0.74 | 0.06 | 1.74 | 2.12 | 1.96 | 0.00 | 1.248 | 0.777 | 85.82 | 11.9 |
| 11.0 | 1.06 | 1.33 | 0.81 | 0.12 | 1.78 | 2.12 | 1.73 | 0.06 | 1.270 | 0.739 | 82.41 | 11.0 |
| 11.1 | 0.98 | 1.34 | 0.88 | 0.02 | 1.82 | 2.04 | 1.84 | 0.09 | 1.274 | 0.746 | 83.89 | 11.1 |
| 11.2 | 1.10 | 1.36 | 1.03 | -0.04 | 1.69 | 2.07 | 1.72 | 0.10 | 1.291 | 0.708 | 80.42 | 10.2 |
| 11.3 | 1.16 | 1.28 | 0.99 | -0.04 | 1.74 | 1.81 | 1.81 | -0.04 | 1.277 | 0.698 | 79.95 | 10.0 |
| 11.4 | 1.07 | 1.66 | 1.04 | -0.05 | 1.72 | 1.80 | 1.77 | -0.03 | 1.308 | 0.674 | 77.89 | 9.7 |
| 11.5 | 1.19 | 1.71 | 1.03 | -0.01 | 1.56 | 2.14 | 1.70 | -0.02 | 1.331 | 0.676 | 78.82 | 9.7 |
| 11.6 | 1.29 | 1.64 | 1.11 | 0.00 | 1.52 | 2.01 | 1.63 | -0.02 | 1.329 | 0.647 | 76.03 | 9.1 |
| 11.7 | 1.43 | 1.65 | 1.18 | 0.03 | 1.68 | 2.10 | 1.56 | 0.01 | 1.361 | 0.655 | 77.63 | 9.3 |
| 11.8 | 1.31 | 1.58 | 1.29 | -0.01 | 1.61 | 2.03 | 1.58 | 0.00 | 1.345 | 0.646 | 77.21 | 9.1 |
| 11.9 | 1.37 | 1.60 | 1.29 | 0.05 | 1.52 | 2.04 | 1.66 | -0.01 | 1.354 | 0.642 | 77.40 | 9.0 |
| 12.0 | 1.56 | 1.64 | 1.34 | 0.07 | 1.43 | 2.05 | 1.57 | 0.01 | 1.374 | 0.612 | 74.48 | 8.6 |
| 12.5 | 2.06 | 2.36 | 1.81 | -0.02 | 1.92 | 2.15 | 1.77 | 0.08 | 1.569 | 0.621 | 78.70 | 10.2 |
| 13.0 | 2.40 | 2.43 | 2.27 | -0.07 | 2.85 | 3.73 | 2.38 | 0.03 | 1.757 | 0.850 | 111.96 | 15.5 |
| 13.5 | 1.35 | 0.99 | 1.49 | -0.15 | 3.09 | 3.62 | 3.19 | -0.14 | 1.553 | 1.063 | 145.51 | 18.8 |
| 14.0 | 1.44 | 0.49 | 1.20 | 0.02 | 2.86 | 3.37 | 2.83 | -0.16 | 1.456 | 1.038 | 147.24 | 18.3 |
| 14.5 | 1.09 | 0.07 | 0.95 | 0.13 | 3.41 | 2.56 | 3.14 | -0.09 | 1.383 | 1.098 | 161.33 | 20.2 |
| 15.0 | 0.18 | 0.68 | 0.36 | 0.27 | 3.30 | 2.92 | 3.40 | 0.08 | 1.349 | 1.189 | 180.73 | 22.2 |
| 15.5 | -0.03 | 0.16 | -0.04 | 0.29 | 3.16 | 2.94 | 3.00 | 0.30 | 1.238 | 1.224 | 192.36 | 24.1 |
| 16.0 | -0.56 | -0.35 | -0.37 | -0.09 | 2.58 | 2.87 | 2.71 | 0.02 | 1.079 | 1.261 | 204.47 | 27.1 |
| 16.5 | -0.85 | -0.70 | -0.58 | -0.12 | 2.35 | 2.38 | 2.43 | 0.08 | 0.943 | 1.266 | 211.75 | 29.9 |
| 17.0 | -0.93 | -0.59 | -0.93 | 0.00 | 1.96 | 2.23 | 2.10 | -0.03 | 0.846 | 1.239 | 213.55 | 31.7 |
| 17.5 | -0.94 | -1.00 | -0.89 | -0.04 | 1.55 | 1.67 | 1.53 | -0.01 | 0.669 | 1.180 | 209.37 | 35.9 |
| 18.0 | -0.77 | -0.89 | -0.82 | 0.01 | 1.31 | 1.31 | 1.28 | -0.06 | 0.597 | 1.087 | 198.28 | 36.0 |
| 18.5 | -0.74 | -0.78 | -0.74 | -0.03 | 0.95 | 1.05 | 0.97 | -0.07 | 0.495 | 1.001 | 187.62 | 38.9 |
| 19.0 | -0.59 | -0.63 | -0.61 | 0.01 | 0.79 | 0.93 | 0.80 | -0.07 | 0.464 | 0.908 | 174.90 | 37.6 |
| 19.5 | -0.46 | -0.56 | -0.52 | 0.05 | 0.64 | 0.74 | 0.65 | 0.00 | 0.410 | 0.825 | 163.10 | 38.5 |

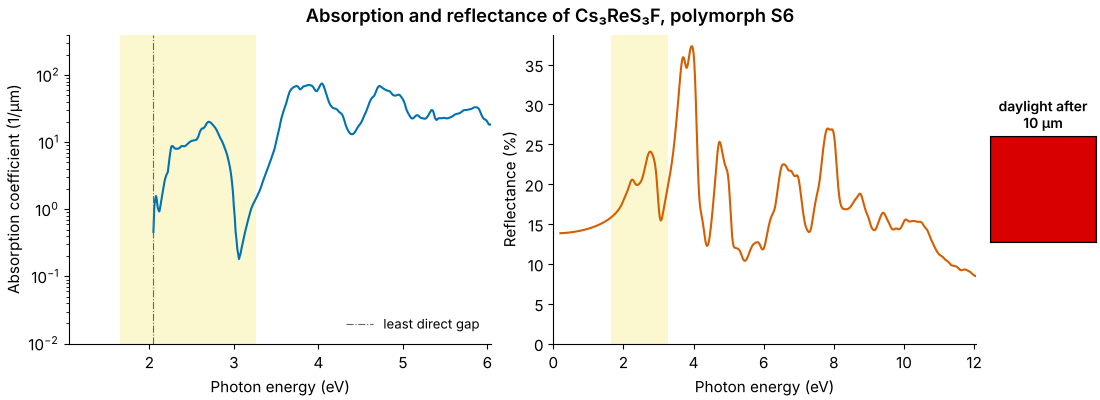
The absorption coefficient of the mean permittivity (left), and the reflectance face on as a mean over polarisations, smoothed by 0.05 eV (middle), moved up by 0.57 eV to HSE06's gap. Yellow marks the visible range. The square is the colour of daylight after 10 µm of the crystal, with no loss to reflection.

Daylight that has passed 10 µm of the crystal has the CIELAB coordinates L* 40, a* 84, b* 68, which is red. With no shift it has L* 8, a* -32, b* -2, which is dark green. Daylight and the eye are the CIE's standards, D65 and the observer of 1931.

These are the most prominent peaks of the mean ε₂ between bands below 12 eV, after smoothing by 0.1 eV. The shares are those of the transitions within 0.25 eV of each, by the shells on which they start and end.

| Energy (eV) | ε₂ | Largest shares |
| --- | --- | --- |
| 2.66 | 2.70 | Re d → Re d 46%, S p → Re d 22% and Re d → S p 11% |
| 3.74 | 8.72 | S p → Re d 53%, S p → S p 13% and Re d → Re d 12% |
| 4.72 | 4.60 | S p → Re d 42% and S p → S p 10% |
| 5.78 | 1.92 | Re d → Re d 20%, S p → Re d 16% and F p → Re d 12% |
| 6.62 | 4.20 | S p → Re d 19%, Re d → Re d 14% and S p → Cs d 11% |
| 7.78 | 5.02 | S p → Cs d 20%, S p → Re d 15% and Re d → Re d 13% |

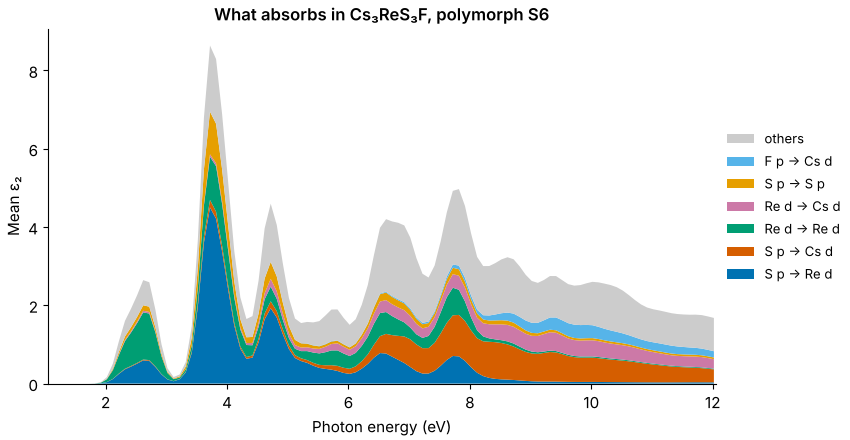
The mean ε₂, moved up by 0.57 eV to HSE06's gap, smoothed by 0.1 eV and split by the shells on which its transitions start and end. The shares are those at the coarser mesh's points, by the states' weights in the atoms' spheres.

#### Energy loss and films

A fast electron loses energy in proportion to −Im(1/ε), which peaks at a plasmon, where ε₁ passes through zero. A peak at which ε₁ stays far from zero comes from transitions between bands, and the main plasmon can lie above the range shown. Local fields, which are left out, move such peaks, and transitions above 30 eV count here only by their static part. The curve is highest near the end of its range, and isn't reliable there, since local fields can damp such a rise strongly and the calculated bands are running out.

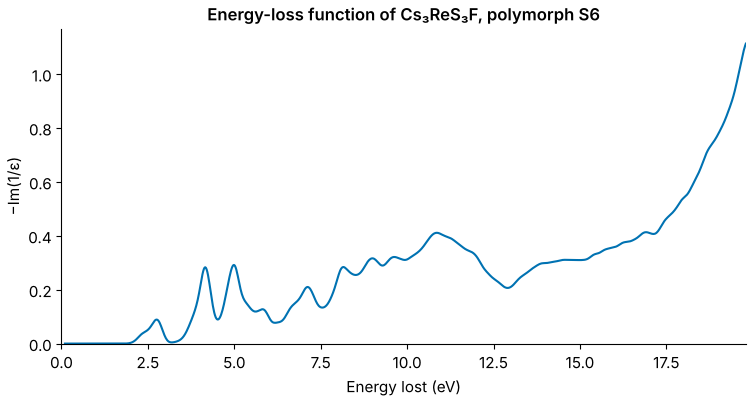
The loss function of the mean permittivity, as fast electrons would see it at small angles, moved up by 0.57 eV to HSE06's gap, smoothed by 0.1 eV.

| Peak (eV) | −Im(1/ε) | ε₁ there | ε₂ there |
| --- | --- | --- | --- |
| 4.16 | 0.28 | 1.25 | 2.17 |
| 4.98 | 0.29 | 0.96 | 2.53 |
| 10.86 | 0.41 | 0.93 | 1.97 |

A free-standing film of thickness d passes the share |(1 − r²) e^(iδ) / (1 − r² e^(2iδ))|² of the light, with r = (√ε − 1)/(√ε + 1) and δ = 2π √ε d/λ. The table gives it in %, for the mean permittivity.

| Wavelength (nm) | 50 nm | 200 nm | 1000 nm |
| --- | --- | --- | --- |
| 193 | 6.9 | 0.0 | 0.0 |
| 248 | 12.1 | 0.0 | 0.0 |
| 355 | 46.0 | 7.8 | 0.0 |
| 405 | 54.0 | 63.2 | 47.7 |
| 486 | 31.2 | 7.8 | 0.0 |
| 589 | 45.9 | 50.7 | 22.2 |
| 656 | 54.8 | 50.6 | 57.6 |
| 1064 | 76.7 | 84.6 | 76.3 |
| 1550 | 87.4 | 57.7 | 86.3 |
| 2500 | 94.7 | 62.5 | 73.2 |

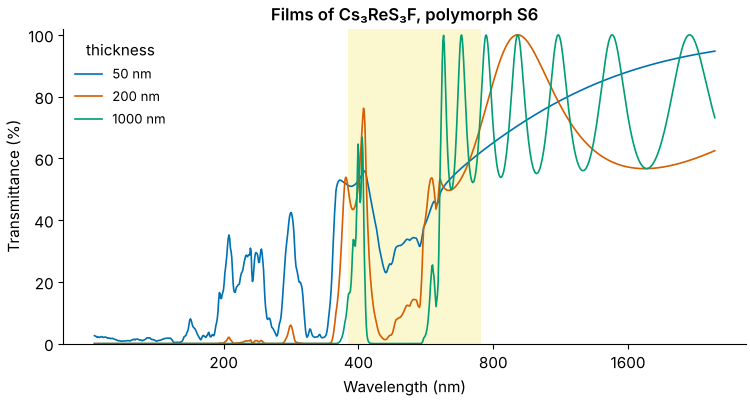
The transmittance of free-standing films of fine grains, with their interference fringes, moved up by 0.57 eV to HSE06's gap. Yellow marks the visible range.

#### Refractive index

Under the gap the principal indices are the roots of the tensor's eigenvalues, and the birefringence is the greatest less the least. The lattice's part, which lowers the index in the infrared, is left out.

| Wavelength (nm) | Least | Middle | Greatest | Mean | Birefringence |
| --- | --- | --- | --- | --- | --- |
| 656 | 2.283 | 2.337 | 2.584 | 2.401 | 0.301 |
| 1064 | 2.188 | 2.230 | 2.304 | 2.241 | 0.115 |
| 1550 | 2.165 | 2.205 | 2.255 | 2.209 | 0.089 |
| 2500 | 2.154 | 2.193 | 2.232 | 2.193 | 0.078 |
| 5000 | 2.148 | 2.187 | 2.222 | 2.186 | 0.073 |

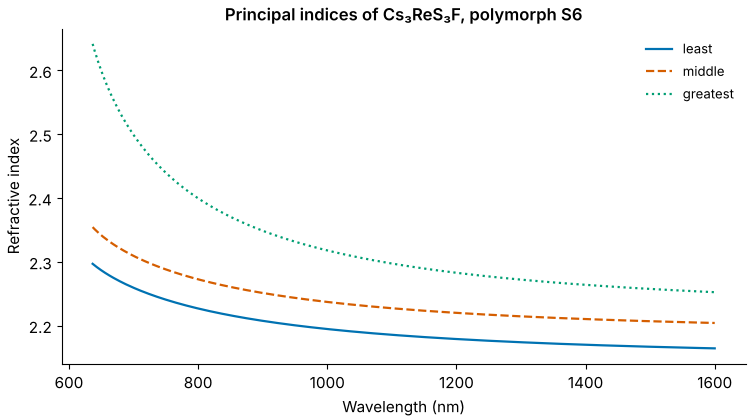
The three principal refractive indices where the crystal doesn't absorb by direct transitions, moved up by 0.57 eV to HSE06's gap. The lattice's part is left out.

Up to 1.54 eV the mean permittivity fits Sellmeier's form n² = 3.3221 + 1.4462 λ²/(λ² − 0.17011), with λ in µm, and misses by 4.0e-04 as a root mean square. From it come the group index, n − λ dn/dλ, and the dispersion of the group velocity, λ³/(2πc²) d²n/dλ². The lattice's part, which turns the dispersion negative in the infrared, is left out.

| Wavelength (nm) | Index | Group index | Dispersion (fs²/mm) |
| --- | --- | --- | --- |
| 1064 | 2.241 | 2.376 | 923 |
| 1550 | 2.209 | 2.262 | 483 |
| 2500 | 2.193 | 2.212 | 261 |

#### Excitons

The gap is indirect, so this is the exciton between the two band edges, and not the one that light makes directly. The band structure's run gave the edges' curvatures along x, y and z, as inverse masses in units of the free electron's: 0.031, 0.756, 0.042 for holes and 0.745, 0.640, 1.575 for electrons. Their means are 0.276 and 0.987, so the reduced mass is μ = 1/(0.276 + 0.987) = 0.792. With the electronic permittivity ε = 4.77, the hydrogen model binds an exciton by 13.606 eV × μ/ε² = 474 meV, at a radius of 0.529 Å × ε/μ = 3.2 Å. That radius is under 8 Å, the least at which the model is trusted here, so the number only says that the exciton is tightly bound.

#### As a solar absorber

A film of thickness d with a mirror behind it absorbs the share 1 − exp(−2αd) of each energy in the standard spectrum AM1.5G (ASTM G173, 1000 W/m²), which gives its short-circuit current J. Its dark current is taken as the emission of a perfect absorber with its gap of 1.8051 eV, without spin–orbit coupling, at 300 K: J₀ = 2πq (kT)³ (x² + 2x + 2) exp(−x)/(h³c²) = 6.50e-25 mA/cm², with q the electron's charge and x the gap over kT. So a weak edge lowers the current, and isn't allowed to raise the open-circuit voltage, V = kT ln(J/J₀ + 1)/q. The efficiency is the greatest power on the diode's curve, J × V × the fill factor, over the sunlight's. All the sunlight above the gap would give 19.5 mA/cm² and 27.1%, which is Shockley and Queisser's limit. Defects, reflection and transport are left out.

| Thickness (nm) | J (mA/cm²) | Share of the light above the gap (%) | V (V) | Fill factor | Efficiency (%) |
| --- | --- | --- | --- | --- | --- |
| 50 | 6.44 | 33 | 1.488 | 0.913 | 8.7 |
| 100 | 8.80 | 45 | 1.496 | 0.914 | 12.0 |
| 200 | 10.61 | 54 | 1.501 | 0.914 | 14.6 |
| 500 | 12.17 | 62 | 1.504 | 0.914 | 16.7 |
| 1000 | 12.93 | 66 | 1.506 | 0.914 | 17.8 |
| 2000 | 13.32 | 68 | 1.507 | 0.914 | 18.3 |
| 5000 | 13.50 | 69 | 1.507 | 0.914 | 18.6 |

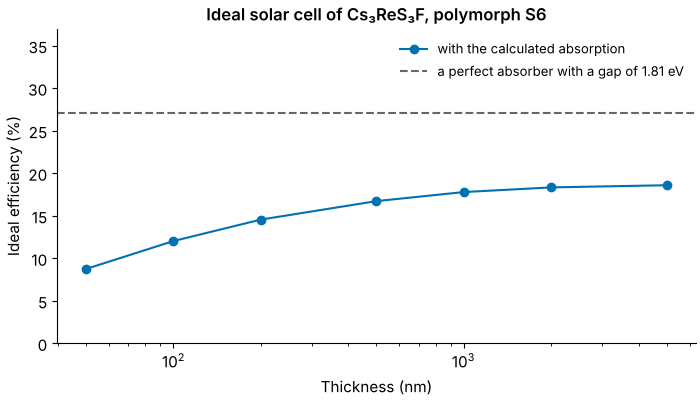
An ideal solar cell's efficiency against the film's thickness, with two passes of the light and a perfect absorber's dark current.

#### Error bars

Each value was found again from the coarser mesh's spectrum, and with the gap raised by its own error bar. Its error bar is the root of the sum of the two changes' squares. That covers the sampling of the Brillouin zone alone. The last column has each value with r²SCAN+rVV10's own gap, and so shows how much it hangs on the functional. Neither covers excitons, local fields or the lattice's motion.

|  | Finer mesh | Coarser mesh | Gap raised by its error bar | ± | With no shift |
| --- | --- | --- | --- | --- | --- |
| Mean electronic permittivity after the shift | 4.768 | 4.802 | 4.767 | 0.034 | 5.218 |
| Least principal permittivity | 4.608 | 4.642 | 4.608 | 0.033 | 4.990 |
| Greatest principal permittivity | 4.921 | 4.960 | 4.920 | 0.039 | 5.478 |
| Mean index at 1064 nm | 2.2409 | 2.2483 | 2.2406 | 0.0074 | 2.3964 |
| Birefringence at 1064 nm without local fields | 0.1154 | 0.1169 | 0.1152 | 0.0015 | 0.2305 |
| Energy at which absorption first reaches 1 per µm (eV) | 2.056 | 2.050 | 2.058 | 0.007 | 1.493 |
| Absorption 0.5 eV above the least direct gap (1/µm) | 10.80 | 10.53 | 10.80 | 0.27 | 8.34 |
| Absorption 1 eV above the least direct gap (1/µm) | 0.23 | 0.30 | 0.23 | 0.07 | 0.15 |
| Ideal solar efficiency of a 500 nm film (%) | 16.72 | 16.20 | 16.72 | 0.52 | 21.87 |
| Ideal solar efficiency of a 2 µm film (%) | 18.34 | 18.24 | 18.35 | 0.09 | 24.77 |
| Solar limit of a perfect absorber with the same gap (%) | 27.06 | 27.06 | 27.03 | 0.02 | 33.14 |
| Reflectance at 589 nm (%) | 18.73 | 18.24 | 18.71 | 0.49 | 23.72 |

The error bar of HSE06's gaps is the 0.0012 eV between its two meshes, and covers the mesh alone.

#### Limits

The least gap is 0.24 eV under the least direct one, and absorption between the two, which needs a phonon, is left out.

The shift rests on HSE06. Another hybrid can give another gap, which the error bars don't cover.

The exciton's radius is too small for the hydrogen model, so its binding is only a rough size.

Local fields differ between the axes, so they can change the birefringence by far more than its error bar here. A self-consistent response to a field includes them, and this spectrum doesn't.



Further known sources of error: the limited number of empty bands.

## Carrier masses of Cs3ReS3F (S6)

The bands are VASP's, in r²SCAN, with a Hubbard U where the polymorph has one.

The values are those of state S6, which stands for the polymorph.

### The bands

The cell, in Å, is the one relaxed in r²SCAN+rVV10, with 32 atoms. Tensors below are in its Cartesian frame, directions in square brackets are the nearest short multiples of its vectors, within 8°, and k-points are fractions of its reciprocal vectors.

```
    0.0000    -7.8922     0.0000
   -7.8443     3.9461    -0.0016
    4.4592     0.0000   -15.5566
```

The density was found in r²SCAN without spin–orbit coupling, in VASP, with plane waves to 500 eV on a 4×4×2 mesh. rVV10, which serves the forces, is left out.

VASP printed these iterations, with the energy, its change and the residuals:

```
       N       E                     dE             d eps       ncg     rms          rms(c)
DAV:   1    -0.693108643715E+03   -0.69311E+03   -0.10059E+01  5256   0.139E+01    0.349E+01
DAV:   2    -0.692933319099E+03    0.17532E+00   -0.95574E-01  6656   0.435E+00    0.236E+01
DAV:   3    -0.692972044852E+03   -0.38726E-01   -0.42792E-01  5984   0.226E+00    0.988E+00
DAV:   4    -0.692940472454E+03    0.31572E-01   -0.90754E-02  6464   0.135E+00    0.383E+00
DAV:   5    -0.692943473404E+03   -0.30009E-02   -0.33684E-02  5464   0.610E-01    0.409E+00
DAV:   6    -0.692936075997E+03    0.73974E-02   -0.11149E-02  5832   0.376E-01    0.100E+00
DAV:   7    -0.692936560785E+03   -0.48479E-03   -0.60819E-03  5808   0.263E-01    0.739E-01
DAV:   8    -0.692936515340E+03    0.45445E-04   -0.42468E-04  5208   0.851E-02    0.196E-01
DAV:   9    -0.692936537417E+03   -0.22077E-04   -0.43133E-04  4800   0.684E-02    0.474E-01
DAV:  10    -0.692936492557E+03    0.44860E-04   -0.74954E-05  3176   0.438E-02    0.382E-02
DAV:  11    -0.692936508124E+03   -0.15568E-04   -0.13122E-05  2808   0.197E-02    0.373E-01
DAV:  12    -0.692936485369E+03    0.22755E-04   -0.27576E-05  2880   0.283E-02    0.167E-01
DAV:  13    -0.692936500872E+03   -0.15503E-04   -0.77493E-06  2792   0.168E-02    0.129E-01
DAV:  14    -0.692936493548E+03    0.73239E-05   -0.36190E-06  2800   0.894E-03    0.202E-02
DAV:  15    -0.692936499133E+03   -0.55855E-05   -0.22830E-06  2792   0.879E-03
   1 F= -.69293650E+03 E0= -.69293650E+03  d E =-.907391E-19
```

Transport needs the bands' slopes within a few kT of each edge, which a uniform mesh smooths over where a valley is narrow. So the levels were found on a 6×6×4 mesh, and its spacing was then halved, up to three times, wherever a band bends sharply near an edge. That gave 70 distinct k-points, 47 of them on the uniform mesh. 7 valence and 8 conduction bands come within 1.2 eV of the edges, and BoltzTraP2 fitted each by a Fourier series that reaches 115 Å in real space. The density, the levels and the fit took 4372 s on 16 CPUs (Intel Xeon @ 2.80GHz).

These are the levels in eV that VASP returned at those k-points, beginning with the nearest to either edge. V1 is the highest valence level and C1 the lowest conduction level.

| k | V3 | V2 | V1 | C1 | C2 | C3 |
| --- | --- | --- | --- | --- | --- | --- |
| (0, 0, 0) | 2.8304 | 2.8771 | 2.9451 | 4.4894 | 4.9600 | 5.0280 |
| (0.5, 0, 0) | 2.9972 | 3.1155 | 3.2352 | 4.7488 | 4.8015 | 4.8639 |
| (0.5, 0, 0.25) | 2.9979 | 3.1209 | 3.2340 | 4.7514 | 4.8065 | 4.8595 |
| (0.5, 0.167, 0) | 2.9933 | 3.1169 | 3.2340 | 4.7307 | 4.8173 | 4.8576 |
| (0.5, 0.167, 0.25) | 2.9949 | 3.1213 | 3.2333 | 4.7370 | 4.8023 | 4.8716 |
| (0.5, 0.167, −0.25) | 2.9933 | 3.1223 | 3.2330 | 4.7438 | 4.8095 | 4.8486 |
| (0.5, 0, 0.5) | 2.9986 | 3.1262 | 3.2328 | 4.7544 | 4.8124 | 4.8630 |
| (0.5, 0.167, 0.5) | 2.9948 | 3.1265 | 3.2323 | 4.7535 | 4.7904 | 4.8734 |
| (0, 0.083, 0) | 2.8321 | 2.8715 | 2.9587 | 4.5022 | 4.9518 | 5.0323 |
| (0.083, 0, 0) | 2.8454 | 2.8941 | 2.9684 | 4.5030 | 4.9552 | 5.0203 |
| (0, 0, 0.125) | 2.8304 | 2.8731 | 2.9481 | 4.5044 | 4.9396 | 5.0221 |
| (0, 0.083, −0.125) | 2.8358 | 2.8592 | 2.9674 | 4.5098 | 4.9320 | 5.0255 |
| (0.333, 0.333, 0) | 2.9428 | 3.0691 | 3.2181 | 4.7233 | 4.7756 | 4.8770 |
| (0.083, 0, −0.125) | 2.8480 | 2.8845 | 2.9753 | 4.5140 | 4.9365 | 5.0137 |
| (0.333, 0.333, 0.25) | 2.9404 | 3.0859 | 3.2093 | 4.7031 | 4.7731 | 4.8858 |
| (0.333, 0.167, 0) | 2.9512 | 3.0651 | 3.2036 | 4.7075 | 4.8153 | 4.8907 |
| (0.333, 0.167, −0.25) | 2.9507 | 3.0741 | 3.2027 | 4.7125 | 4.7772 | 4.8948 |
| (0.333, 0.333, 0.5) | 2.9387 | 3.1042 | 3.1980 | 4.6871 | 4.7668 | 4.8912 |
| (0, 0.167, 0) | 2.8275 | 2.8682 | 2.9882 | 4.5363 | 4.9176 | 5.0289 |
| (0.333, 0.167, 0.25) | 2.9464 | 3.0845 | 3.1906 | 4.7150 | 4.8109 | 4.8946 |
| (0.333, 0.167, 0.5) | 2.9468 | 3.0935 | 3.1889 | 4.7242 | 4.7690 | 4.8958 |
| (0.167, 0, 0) | 2.8821 | 2.9404 | 3.0278 | 4.5405 | 4.9403 | 4.9967 |
| (0, 0, 0.25) | 2.8307 | 2.8636 | 2.9547 | 4.5484 | 4.8817 | 5.0101 |
| (0.333, 0, −0.25) | 2.9654 | 3.0559 | 3.1775 | 4.6691 | 4.8535 | 4.9214 |
| (0, 0.5, 0.5) | 2.7612 | 2.9645 | 3.0281 | 4.5558 | 4.7495 | 4.8103 |
| (0.333, 0, 0.5) | 2.9600 | 3.0679 | 3.1704 | 4.7353 | 4.7946 | 4.9057 |
| (0.333, 0, 0) | 2.9630 | 3.0598 | 3.1702 | 4.6529 | 4.8841 | 4.9054 |
| (0, 0.167, −0.25) | 2.8158 | 2.8726 | 2.9967 | 4.5650 | 4.8464 | 5.0304 |
| (0.333, 0, 0.25) | 2.9570 | 3.0733 | 3.1618 | 4.6971 | 4.8420 | 4.9061 |
| (0.333, −0.167, 0.5) | 2.9644 | 3.0522 | 3.1610 | 4.7365 | 4.7834 | 4.9068 |
| (0.333, −0.167, 0.25) | 2.9627 | 3.0566 | 3.1555 | 4.6601 | 4.8607 | 4.9144 |
| (0.333, −0.167, 0) | 2.9611 | 3.0611 | 3.1497 | 4.6224 | 4.9022 | 4.9115 |
| (0.167, 0, −0.25) | 2.8849 | 2.9257 | 3.0407 | 4.5803 | 4.8809 | 4.9821 |
| (0, 0.5, 0.25) | 2.7669 | 2.9225 | 3.0580 | 4.5837 | 4.7307 | 4.8347 |
| (0, 0.167, 0.25) | 2.8108 | 2.9021 | 2.9662 | 4.6023 | 4.8570 | 5.0158 |
| (0.167, 0, 0.25) | 2.8741 | 2.9507 | 3.0221 | 4.6030 | 4.8693 | 4.9804 |
| (0.167, 0.333, 0) | 2.8438 | 2.9541 | 3.1248 | 4.6584 | 4.7317 | 4.9078 |
| (0.167, 0.167, 0) | 2.8679 | 2.9433 | 3.0821 | 4.6103 | 4.8531 | 4.9623 |
| (0.167, 0.333, 0.5) | 2.8310 | 3.0135 | 3.0886 | 4.6132 | 4.7521 | 4.8492 |
| (0, 0.333, 0.25) | 2.7815 | 2.9172 | 3.0260 | 4.6139 | 4.8277 | 4.8568 |
| (0.167, 0.333, −0.25) | 2.8367 | 2.9791 | 3.1144 | 4.6422 | 4.7146 | 4.8693 |
| (0, 0.333, 0) | 2.7951 | 2.8812 | 3.0498 | 4.6158 | 4.7618 | 4.9122 |
| (0, 0, 0.375) | 2.8327 | 2.8530 | 2.9604 | 4.6169 | 4.7983 | 5.0000 |
| (0.083, 0, −0.375) | 2.8487 | 2.8703 | 2.9848 | 4.6176 | 4.8079 | 4.9921 |
| (0.167, 0.333, 0.25) | 2.8348 | 2.9843 | 3.1060 | 4.6259 | 4.7865 | 4.8534 |
| (0.25, 0, 0.5) | 2.9193 | 3.0052 | 3.1055 | 4.7194 | 4.7727 | 4.9392 |
| (0, 0.333, 0.5) | 2.7744 | 2.9463 | 3.0118 | 4.6264 | 4.7221 | 4.8900 |
| (0.167, 0.167, −0.25) | 2.8605 | 2.9541 | 3.0843 | 4.6272 | 4.7893 | 4.9595 |
| (0.25, −0.167, 0.375) | 2.9272 | 2.9893 | 3.0997 | 4.6668 | 4.8202 | 4.9409 |
| (0.25, −0.167, 0.5) | 2.9256 | 2.9910 | 3.0990 | 4.7224 | 4.7629 | 4.9366 |
| (0.25, 0, 0.375) | 2.9166 | 3.0130 | 3.0977 | 4.6995 | 4.7999 | 4.9403 |
| (0, 0.5, 0) | 2.7775 | 2.8883 | 3.0760 | 4.6323 | 4.6854 | 4.9067 |
| (0, 0.333, −0.25) | 2.7825 | 2.9075 | 3.0430 | 4.6333 | 4.6909 | 4.9021 |
| (0.083, 0, 0.375) | 2.8403 | 2.8843 | 2.9774 | 4.6344 | 4.7933 | 4.9926 |
| (0.167, 0, −0.375) | 2.8810 | 2.9277 | 3.0413 | 4.6359 | 4.8176 | 4.9722 |
| (0, 0.083, 0.375) | 2.8172 | 2.8799 | 2.9576 | 4.6395 | 4.7834 | 5.0074 |
| (0.167, −0.083, 0.375) | 2.8830 | 2.9252 | 3.0309 | 4.6445 | 4.8075 | 4.9681 |
| (0.167, 0.167, 0.25) | 2.8549 | 2.9744 | 3.0605 | 4.6505 | 4.8459 | 4.9371 |
| (0.083, 0.083, 0.375) | 2.8270 | 2.9114 | 2.9805 | 4.6578 | 4.7816 | 5.0026 |
| (0.167, 0, 0.375) | 2.8732 | 2.9443 | 3.0291 | 4.6648 | 4.7945 | 4.9715 |
| (0.167, 0.167, 0.5) | 2.8508 | 2.9826 | 3.0625 | 4.6974 | 4.7393 | 4.9504 |
| (0.167, 0.083, 0.5) | 2.8635 | 2.9590 | 3.0476 | 4.7018 | 4.7540 | 4.9737 |
| (0, 0.167, 0.5) | 2.8028 | 2.8982 | 2.9787 | 4.6821 | 4.7343 | 5.0213 |
| (0.167, 0.083, 0.375) | 2.8623 | 2.9675 | 3.0375 | 4.6833 | 4.7875 | 4.9747 |
| (0, 0.083, 0.5) | 2.8186 | 2.8693 | 2.9668 | 4.6846 | 4.7293 | 5.0030 |
| (0.083, 0.083, 0.5) | 2.8277 | 2.9012 | 2.9913 | 4.6879 | 4.7396 | 4.9991 |
| (0, 0, 0.5) | 2.8350 | 2.8471 | 2.9626 | 4.6906 | 4.7183 | 4.9961 |
| (0.167, 0, 0.5) | 2.8761 | 2.9350 | 3.0369 | 4.7040 | 4.7481 | 4.9684 |
| (0.083, 0, 0.5) | 2.8438 | 2.8749 | 2.9832 | 4.6936 | 4.7272 | 4.9886 |
| (0.167, −0.083, 0.5) | 2.8840 | 2.9219 | 3.0330 | 4.7085 | 4.7388 | 4.9645 |

BoltzTraP2 returned 3.2393 eV for the valence band's top and 4.4894 eV for the conduction band's bottom. Their difference is a gap of 1.250 eV, against 1.236 eV in the run that relaxed the cell, which had rVV10 and other settings. A semilocal gap is too narrow, and a hybrid functional widens it by mixing in exact exchange. In separate runs in our DFT code, the dielectric-dependent hybrid of r²SCAN made this state's gap 1.457 eV wider than r²SCAN did, so for transport the two sides were moved that much further apart. That matters only for carriers that heat excites across it, and leaves the masses as they are.

A series can swing between its points, so 40 further k-points beside the edges were calculated and kept out of the fit:

| k | V1 calculated | V1 fitted | C1 calculated | C1 fitted |
| --- | --- | --- | --- | --- |
| (0.005, −0.017, −0.011) | 2.9454 | 2.9455 | 4.4900 | 4.4900 |
| (−0.026, 0.017, 0.028) | 2.9471 | 2.9473 | 4.4913 | 4.4913 |
| (−0.016, 0.048, −0.071) | 2.9531 | 2.9526 | 4.4956 | 4.4962 |
| (−0.068, 0.127, 0.057) | 2.9702 | 2.9704 | 4.5182 | 4.5162 |
| (0.005, −0.017, 0.239) | 2.9566 | 2.9563 | 4.5417 | 4.5435 |
| (−0.026, 0.017, 0.278) | 2.9575 | 2.9576 | 4.5636 | 4.5594 |
| (−0.016, 0.048, 0.179) | 2.9477 | 2.9494 | 4.5280 | 4.5251 |
| (−0.068, 0.127, 0.307) | 2.9667 | 2.9676 | 4.6085 | 4.6034 |
| (0.005, 0.15, −0.011) | 2.9836 | 2.9837 | 4.5286 | 4.5280 |
| (−0.026, 0.184, 0.028) | 2.9894 | 2.9888 | 4.5425 | 4.5423 |
| (−0.016, 0.215, −0.071) | 3.0090 | 3.0099 | 4.5547 | 4.5578 |
| (−0.068, 0.294, 0.057) | 3.0320 | 3.0305 | 4.5947 | 4.5956 |
| (0.005, 0.483, 0.489) | 3.0281 | 3.0282 | 4.5564 | 4.5565 |
| (−0.026, −0.483, −0.472) | 3.0306 | 3.0308 | 4.5572 | 4.5573 |
| (−0.016, −0.452, 0.429) | 3.0334 | 3.0323 | 4.5641 | 4.5667 |
| (−0.068, −0.373, −0.443) | 3.0349 | 3.0369 | 4.5858 | 4.5873 |
| (0.171, −0.017, −0.011) | 3.0287 | 3.0291 | 4.5387 | 4.5386 |
| (0.14, 0.017, 0.028) | 3.0090 | 3.0088 | 4.5334 | 4.5331 |
| (0.15, 0.048, −0.071) | 3.0328 | 3.0318 | 4.5460 | 4.5474 |
| (0.099, 0.127, 0.057) | 3.0119 | 3.0101 | 4.5608 | 4.5600 |
| (−0.495, −0.017, −0.011) | 3.2352 | 3.2352 | 4.7488 | 4.7485 |
| (0.474, 0.017, 0.028) | 3.2338 | 3.2339 | 4.7466 | 4.7469 |
| (0.484, 0.048, −0.071) | 3.2356 | 3.2356 | 4.7491 | 4.7489 |
| (0.432, 0.127, 0.057) | 3.2332 | 3.2333 | 4.7481 | 4.7399 |
| (−0.495, −0.017, 0.239) | 3.2343 | 3.2342 | 4.7513 | 4.7522 |
| (0.474, 0.017, 0.278) | 3.2312 | 3.2313 | 4.7556 | 4.7518 |
| (0.484, 0.048, 0.179) | 3.2340 | 3.2344 | 4.7508 | 4.7462 |
| (0.432, 0.127, 0.307) | 3.2273 | 3.2278 | 4.7532 | 4.7440 |
| (−0.495, −0.017, 0.489) | 3.2328 | 3.2328 | 4.7544 | 4.7547 |
| (0.474, 0.017, −0.472) | 3.2318 | 3.2317 | 4.7530 | 4.7539 |
| (0.484, 0.048, 0.429) | 3.2325 | 3.2326 | 4.7545 | 4.7535 |
| (0.432, 0.127, −0.443) | 3.2289 | 3.2285 | 4.7493 | 4.7509 |
| (−0.495, 0.15, −0.011) | 3.2332 | 3.2333 | 4.7300 | 4.7307 |
| (0.474, 0.184, 0.028) | 3.2376 | 3.2375 | 4.7418 | 4.7369 |
| (0.484, 0.215, −0.071) | 3.2366 | 3.2362 | 4.7369 | 4.7349 |
| (0.432, 0.294, 0.057) | 3.2395 | 3.2389 | 4.7488 | 4.7408 |
| (−0.495, 0.15, 0.239) | 3.2329 | 3.2329 | 4.7351 | 4.7362 |
| (0.474, 0.184, 0.278) | 3.2349 | 3.2350 | 4.7466 | 4.7403 |
| (0.484, 0.215, 0.179) | 3.2357 | 3.2356 | 4.7384 | 4.7361 |
| (0.432, 0.294, 0.307) | 3.2342 | 3.2344 | 4.7439 | 4.7323 |

Over all the bands, weighted by how near each level is to its edge, the root mean square miss is 1.7 meV. The series overshoots the calculated edges by 4 meV at most.

### Valleys and band edges

A valley is a minimum of a band's distance from the gap. Minima with a barrier of under 15 meV between them count as one valley, which is placed at a point of symmetry if it holds one, and its depth is that of its lowest point. These lie within 0.3 eV of their edge. Copies are those that symmetry makes, less any that are joined in that way, and more copies or bands hold more carriers at the same energy.

| Carriers | k | Depth (eV) | Copies | Bands |
| --- | --- | --- | --- | --- |
| holes | (0.5, 0, 0) | 0.000 | 1 | 1 |
| holes | (0.5, 0, 0.5) | 0.110 | 1 | 1 |
| holes | (0.5, 0, 0.5) | 0.241 | 1 | 1 |
| holes | (0.5, 0.5, 0) | 0.283 | 1 | 1 |
| electrons | (0, 0, 0) | 0.000 | 1 | 1 |
| electrons | (0, 0.5, 0.5) | 0.066 | 1 | 1 |
| electrons | (0, 0.5, 0) | 0.193 | 1 | 1 |

The highest valence band is 0.29 eV wide among the calculated points, and the lowest conduction band 0.27 eV.

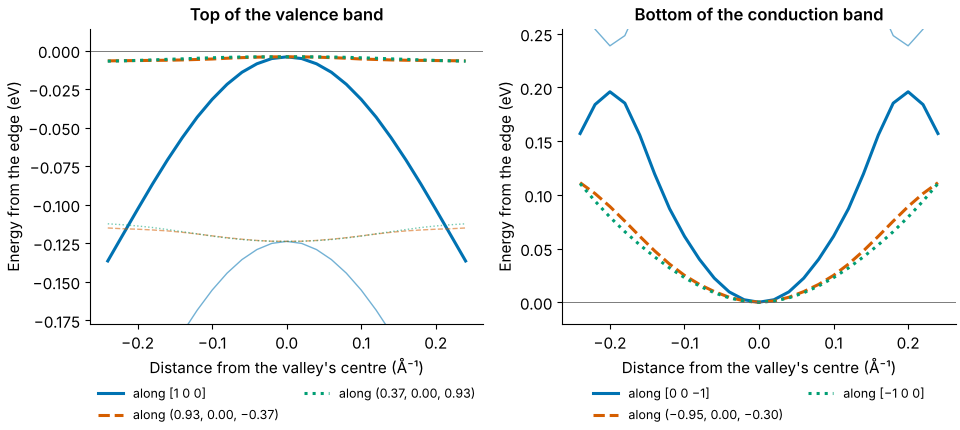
The interpolated bands of Cs3ReS3F (S6) near each edge, in r²SCAN, along the three principal axes of that side's conductivity. Thick lines are the band at the edge, and thin ones any of the next three that come into view. The two panels have their own scales.

The band at the holes' edge, in eV from that edge, through k = (0.5, 0, 0):

| Distance (Å⁻¹) | Along [1 0 0] | Along (0.93, 0.00, −0.37) | Along (0.37, 0.00, 0.93) |
| --- | --- | --- | --- |
| −0.24 | −0.1365 | −0.0067 | −0.0069 |
| −0.22 | −0.1197 | −0.0066 | −0.0067 |
| −0.20 | −0.1030 | −0.0065 | −0.0064 |
| −0.18 | −0.0866 | −0.0064 | −0.0061 |
| −0.16 | −0.0710 | −0.0063 | −0.0057 |
| −0.14 | −0.0565 | −0.0061 | −0.0054 |
| −0.12 | −0.0432 | −0.0058 | −0.0050 |
| −0.10 | −0.0317 | −0.0055 | −0.0047 |
| −0.08 | −0.0219 | −0.0050 | −0.0044 |
| −0.06 | −0.0141 | −0.0046 | −0.0042 |
| −0.04 | −0.0086 | −0.0043 | −0.0041 |
| −0.02 | −0.0052 | −0.0041 | −0.0041 |
| 0.00 | −0.0041 | −0.0041 | −0.0041 |
| 0.02 | −0.0052 | −0.0041 | −0.0041 |
| 0.04 | −0.0086 | −0.0043 | −0.0041 |
| 0.06 | −0.0141 | −0.0046 | −0.0042 |
| 0.08 | −0.0219 | −0.0050 | −0.0044 |
| 0.10 | −0.0317 | −0.0055 | −0.0047 |
| 0.12 | −0.0432 | −0.0058 | −0.0050 |
| 0.14 | −0.0565 | −0.0061 | −0.0054 |
| 0.16 | −0.0710 | −0.0063 | −0.0057 |
| 0.18 | −0.0866 | −0.0064 | −0.0061 |
| 0.20 | −0.1030 | −0.0065 | −0.0064 |
| 0.22 | −0.1197 | −0.0066 | −0.0067 |
| 0.24 | −0.1365 | −0.0067 | −0.0069 |

Its rise is its mean move away from the gap at ±0.04 Å⁻¹, and a parabola has m/mₑ = 3.81 eV Å² × k² over that rise. These masses are the fitted series' at this one point, and the next section's average over all the warm carriers.

| Along | Rise (meV) | Mass (mₑ) |
| --- | --- | --- |
| [1 0 0] | 4.50 | 1.4 |
| (0.93, 0.00, −0.37) | 0.20 | flat |
| (0.37, 0.00, 0.93) | 0.00 | flat |

The band at the electrons' edge, in eV from that edge, through k = (0, 0, 0):

| Distance (Å⁻¹) | Along [0 0 −1] | Along (−0.95, 0.00, −0.30) | Along [−1 0 0] |
| --- | --- | --- | --- |
| −0.24 | 0.1571 | 0.1113 | 0.1105 |
| −0.22 | 0.1841 | 0.1012 | 0.0942 |
| −0.20 | 0.1960 | 0.0891 | 0.0793 |
| −0.18 | 0.1854 | 0.0755 | 0.0657 |
| −0.16 | 0.1557 | 0.0614 | 0.0534 |
| −0.14 | 0.1194 | 0.0478 | 0.0422 |
| −0.12 | 0.0871 | 0.0355 | 0.0319 |
| −0.10 | 0.0614 | 0.0250 | 0.0229 |
| −0.08 | 0.0400 | 0.0166 | 0.0151 |
| −0.06 | 0.0224 | 0.0099 | 0.0088 |
| −0.04 | 0.0096 | 0.0046 | 0.0040 |
| −0.02 | 0.0023 | 0.0012 | 0.0010 |
| 0.00 | 0.0000 | 0.0000 | 0.0000 |
| 0.02 | 0.0023 | 0.0012 | 0.0010 |
| 0.04 | 0.0096 | 0.0046 | 0.0040 |
| 0.06 | 0.0224 | 0.0099 | 0.0088 |
| 0.08 | 0.0400 | 0.0166 | 0.0151 |
| 0.10 | 0.0614 | 0.0250 | 0.0229 |
| 0.12 | 0.0871 | 0.0355 | 0.0319 |
| 0.14 | 0.1194 | 0.0478 | 0.0422 |
| 0.16 | 0.1557 | 0.0614 | 0.0534 |
| 0.18 | 0.1854 | 0.0755 | 0.0657 |
| 0.20 | 0.1960 | 0.0891 | 0.0793 |
| 0.22 | 0.1841 | 0.1012 | 0.0942 |
| 0.24 | 0.1571 | 0.1113 | 0.1105 |

Its rises and masses are found in the same way.

| Along | Rise (meV) | Mass (mₑ) |
| --- | --- | --- |
| [0 0 −1] | 9.60 | 0.63 |
| (−0.95, 0.00, −0.30) | 4.60 | 1.3 |
| [−1 0 0] | 4.00 | 1.5 |

### Effective masses

The mass that counts for conduction averages over every valley and band that the carriers occupy. With one time τ between collisions, σ = ne²τ/m, so the calculated σ/τ and n give the tensor 1/m without any knowledge of τ.

For holes at 300 K, BoltzTraP2 returned these densities and conductivities, with σ/τ in 10¹⁶ S/(m s):

| Fermi level into the band (eV) | Holes per cm³ | xx | xy | xz | yy | yz | zz |
| --- | --- | --- | --- | --- | --- | --- | --- |
| −0.270 | 1.11×10¹⁶ | 0.0012 | 0.0000 | −0.0003 | 0.0226 | 0.0000 | 0.0005 |
| −0.250 | 2.41×10¹⁶ | 0.0026 | 0.0000 | −0.0007 | 0.0489 | 0.0000 | 0.0011 |
| −0.230 | 5.23×10¹⁶ | 0.0056 | 0.0000 | −0.0015 | 0.1060 | 0.0000 | 0.0024 |
| −0.210 | 1.13×10¹⁷ | 0.0122 | 0.0000 | −0.0033 | 0.2297 | 0.0000 | 0.0052 |
| −0.190 | 2.45×10¹⁷ | 0.0264 | 0.0000 | −0.0071 | 0.4978 | 0.0000 | 0.0112 |
| −0.170 | 5.32×10¹⁷ | 0.0572 | 0.0000 | −0.0154 | 1.0786 | 0.0000 | 0.0243 |
| −0.150 | 1.15×10¹⁸ | 0.1238 | 0.0000 | −0.0334 | 2.3356 | 0.0000 | 0.0526 |
| −0.130 | 2.49×10¹⁸ | 0.2678 | 0.0000 | −0.0723 | 5.0514 | 0.0000 | 0.1138 |
| −0.110 | 5.38×10¹⁸ | 0.5777 | 0.0000 | −0.1559 | 10.8969 | 0.0000 | 0.2453 |
| −0.090 | 1.15×10¹⁹ | 1.2396 | 0.0000 | −0.3343 | 23.3776 | 0.0000 | 0.5260 |
| −0.070 | 2.45×10¹⁹ | 2.6299 | 0.0000 | −0.7082 | 49.5741 | 0.0000 | 1.1140 |
| −0.050 | 5.09×10¹⁹ | 5.4524 | 0.0000 | −1.4644 | 102.6710 | 0.0000 | 2.3023 |

Between those rows, the 1.0×10¹⁷ holes per cm³ of a net doping of 10¹⁷ have this σ/τ, in the same unit:

```
    0.010750     0.000000    -0.002903
    0.000000     0.202819     0.000000
   -0.002903     0.000000     0.004569
```

Dividing by ne²/mₑ = 0.2818, also in that unit, gives 1/m in 1/mₑ:

```
    0.03815     0.00000    -0.01030
    0.00000     0.71974     0.00000
   -0.01030     0.00000     0.01621
```

Its principal masses are 1.4 along [−1 0 0], 24 along (0.93, 0.00, −0.37) and over 30 along (0.37, 0.00, 0.93). The conductivity mass of grains side by side is their harmonic mean, 3.88 mₑ. The Fermi level lies 0.213 eV from the edge, inside the gap, where one parabolic band of free electrons would hold 6.57×10¹⁵ per cm³. The density-of-states mass is therefore (1.00×10¹⁷/6.57×10¹⁵)^(2/3) = 6.14 mₑ.

With four different tenths of the k-points left out of the fit, though never the two at the edges, the conductivity mass is 3.897, 3.875, 3.902 and 3.875. Its largest change, 0.026 mₑ, is taken as the error from the sampling.

For electrons at 300 K, BoltzTraP2 returned these densities and conductivities, with σ/τ in 10¹⁶ S/(m s):

| Fermi level into the band (eV) | Electrons per cm³ | xx | xy | xz | yy | yz | zz |
| --- | --- | --- | --- | --- | --- | --- | --- |
| −0.207 | 1.31×10¹⁶ | 0.0227 | 0.0000 | −0.0081 | 0.0186 | 0.0000 | 0.0456 |
| −0.187 | 2.85×10¹⁶ | 0.0493 | 0.0000 | −0.0177 | 0.0404 | 0.0000 | 0.0988 |
| −0.167 | 6.17×10¹⁶ | 0.1068 | 0.0000 | −0.0383 | 0.0875 | 0.0000 | 0.2141 |
| −0.147 | 1.34×10¹⁷ | 0.2313 | 0.0000 | −0.0829 | 0.1895 | 0.0000 | 0.4639 |
| −0.127 | 2.89×10¹⁷ | 0.5008 | 0.0000 | −0.1795 | 0.4102 | 0.0000 | 1.0042 |
| −0.107 | 6.26×10¹⁷ | 1.0823 | 0.0000 | −0.3881 | 0.8866 | 0.0000 | 2.1707 |
| −0.087 | 1.35×10¹⁸ | 2.3318 | 0.0000 | −0.8367 | 1.9101 | 0.0000 | 4.6771 |
| −0.067 | 2.89×10¹⁸ | 4.9891 | 0.0000 | −1.7935 | 4.0873 | 0.0000 | 10.0102 |
| −0.047 | 6.12×10¹⁸ | 10.5260 | 0.0000 | −3.7985 | 8.6258 | 0.0000 | 21.1333 |
| −0.027 | 1.26×10¹⁹ | 21.6199 | 0.0000 | −7.8635 | 17.7288 | 0.0000 | 43.4664 |
| −0.007 | 2.51×10¹⁹ | 42.4054 | 0.0000 | −15.6631 | 34.8335 | 0.0000 | 85.4978 |
| +0.013 | 4.69×10¹⁹ | 77.7289 | 0.0000 | −29.5260 | 64.1448 | 0.0000 | 157.6060 |
| +0.033 | 8.21×10¹⁹ | 131.1120 | 0.0000 | −52.1293 | 109.4790 | 0.0000 | 268.6720 |

Between those rows, the 1.0×10¹⁷ electrons per cm³ of a net doping of 10¹⁷ have this σ/τ, in the same unit:

```
    0.1730     0.0000    -0.0620
    0.0000     0.1417     0.0000
   -0.0620     0.0000     0.3470
```

Dividing by ne²/mₑ = 0.2818, also in that unit, gives 1/m in 1/mₑ:

```
    0.614     0.000    -0.220
    0.000     0.503     0.000
   -0.220     0.000     1.231
```

Its principal masses are 0.77 along [0 0 −1], 1.8 along (0.95, 0.00, 0.30) and 2.0 along [−1 0 0]. The conductivity mass of grains side by side is their harmonic mean, 1.28 mₑ. The Fermi level lies 0.155 eV from the edge, inside the gap, where one parabolic band of free electrons would hold 6.33×10¹⁶ per cm³. The density-of-states mass is therefore (1.00×10¹⁷/6.33×10¹⁶)^(2/3) = 1.36 mₑ.

With four different tenths of the k-points left out of the fit, though never the two at the edges, the conductivity mass is 1.265, 1.262, 1.278 and 1.283. Its largest change, 0.016 mₑ, is taken as the error from the sampling. BoltzTraP2's four fits and sums, for both carriers, took 12 s on 4 CPUs (AMD EPYC).

Hotter carriers reach further from the edge, where a band is no longer a parabola and other valleys begin:

| Carriers | T (K) | Lightest | Middle | Heaviest | Conductivity mass | Density-of-states mass |
| --- | --- | --- | --- | --- | --- | --- |
| holes | 300 | 1.39 | 23.7 | over 30 | 3.88 | 6.14 |
| holes | 600 | 1.65 | 24.2 | over 30 | 4.54 | 4.48 |
| holes | 900 | 2.03 | 26.3 | over 30 | 5.52 | 3.92 |
| electrons | 300 | 0.768 | 1.84 | 1.99 | 1.28 | 1.36 |
| electrons | 600 | 1.14 | 2.74 | 3.20 | 1.93 | 1.71 |
| electrons | 900 | 1.71 | 3.94 | 5.14 | 2.91 | 1.99 |

### The undoped crystal

A band holds carriers as N = 2(m kT/2πħ²)^(3/2) levels at its edge would, with m the density-of-states mass above. Heat then excites nᵢ = √(N_c N_v) exp(−E_g/2kT) of each kind. The gap is 1.250 + 1.457 = 2.707 eV, with the correction from the dielectric-dependent hybrid of r²SCAN, and is kept at its value for atoms at rest. Hybrids differ in how much exact exchange they mix in, and so in the gap. In the calculation of this polymorph's optics, HSE06 widens it by 1.805 − 1.236 = 0.569 eV. That would multiply nᵢ at 300 K by exp((1.457 − 0.569) eV/2kT), which is about 2.9×10⁷, and shows how uncertain nᵢ is.

| T (K) | N_c (per cm³) | N_v (per cm³) | E_g/2kT | nᵢ (per cm³) | Fermi level above the valence top (eV) |
| --- | --- | --- | --- | --- | --- |
| 300 | 3.96×10¹⁹ | 3.82×10²⁰ | 52.36 | 0.00224 | 1.383 |
| 600 | 1.59×10²⁰ | 6.72×10²⁰ | 26.18 | 1.40×10⁹ | 1.391 |
| 900 | 3.66×10²⁰ | 1.01×10²¹ | 17.45 | 1.60×10¹³ | 1.393 |

### The Hall effect

With one kind of carrier alone, a Hall measurement gives n/r in place of the carriers' density n. With one time between collisions, the factor r is 1 for a single parabolic band, and departs from it where bands are warped or where light and heavy carriers conduct together. The sums were taken on a mesh of 75×75×33. For each carrier, S is the sum of v²(−∂f/∂E) along an axis, in 1/mₑ, and A is that of the slopes times the band's curvature in the plane of two axes, in 1/mₑ². For a field along axis 3, r₃ = A₁₂/(S₁S₂), and likewise for the others. None is given where the carriers would have to move along an axis with a mass over 3, since they would hop. A time that changes with energy would raise r. The fit and these sums took 7 s on 16 CPUs (AMD EPYC).

For electrons, axes 1, 2 and 3 lie along [0 0 −1], (−0.95, 0.00, −0.30) and [−1 0 0].

| T (K) | Per cm³ | S₁ | S₂ | S₃ | A₂₃ | A₁₃ | A₁₂ | r₁ | r₂ | r₃ |
| --- | --- | --- | --- | --- | --- | --- | --- | --- | --- | --- |
| 300 | 10¹⁷ | 1.302 | 0.5438 | 0.5029 | 0.2842 | 0.6577 | 0.7062 | 1.04 | 1.00 | 1.00 |
| 300 | 10¹⁹ | 1.294 | 0.5377 | 0.4989 | 0.2796 | 0.6496 | 0.6946 | 1.04 | 1.01 | 1.00 |
| 300 | 10²⁰ | 1.221 | 0.4791 | 0.4676 | 0.2398 | 0.5844 | 0.5932 | 1.07 | 1.02 | 1.01 |
| 600 | 10¹⁷ | 0.8746 | 0.3136 | 0.3655 | 0.1487 | 0.3863 | 0.3387 | 1.30 | 1.21 | 1.24 |
| 600 | 10¹⁹ | 0.8680 | 0.3101 | 0.3634 | 0.1466 | 0.3821 | 0.3331 | 1.30 | 1.21 | 1.24 |
| 600 | 10²⁰ | 0.8107 | 0.2801 | 0.3453 | 0.1293 | 0.3467 | 0.2857 | 1.34 | 1.24 | 1.26 |
| 900 | 10¹⁷ | 0.5818 | 0.1963 | 0.2535 | 0.08110 | 0.2250 | 0.1630 | 1.63 | 1.53 | 1.44 |
| 900 | 10¹⁹ | 0.5785 | 0.1949 | 0.2523 | 0.08029 | 0.2232 | 0.1609 | 1.63 | 1.53 | 1.44 |
| 900 | 10²⁰ | 0.5503 | 0.1829 | 0.2420 | 0.07338 | 0.2073 | 0.1425 | 1.66 | 1.56 | 1.43 |

### Limits

A mass's error bar is its largest change when a tenth of the k-points is left out of the fit. That covers the sampling alone, and not the functional or the model. Spin–orbit coupling is left out of S6, though heavy elements make up much of a band edge in the run that relaxed the cell, so that side's mass is uncertain. No Boltzmann mobility is given for holes. The holes' conductivity mass is over 3 electron masses, so they would go only about an atomic spacing between collisions, and band transport doesn't describe them. No Boltzmann mobility is given for electrons. It would need the static permittivity and the elastic constants of this cell from DFT. Whether the crystal can be doped is a question for its defects.

## Thermoelectric transport in Cs3ReS3F (S6)

The bands are VASP's, in r²SCAN, with a Hubbard U where the polymorph has one.

The values are those of state S6, which stands for the polymorph. The bands, and any rates of scattering, are those of the calculation of the carriers.

### From the bands alone

The Seebeck coefficient S is the mean entropy that a carrier takes with it, over its charge. It depends on how the time between collisions changes with energy, and not on its size, so with few carriers, all of one kind, the bands nearly settle it. Rigid bands are filled to each doping. Two simple models show how much it hangs on the scattering: one time for all carriers, and a rate in proportion to the density of states, as sound waves give. σ/τ is the conductivity for each second of that one time. A mean S is tr(σS)/tr σ, in which each direction counts by its conductivity, so off-diagonal terms can put it outside the three entries shown. The second model's rate can turn the sign of S, which is that model's doing and no prediction. Where heat excites about as many carriers as the doping gives, electrons and holes cancel in S, which then hangs on the gap and on the ratio of their times.

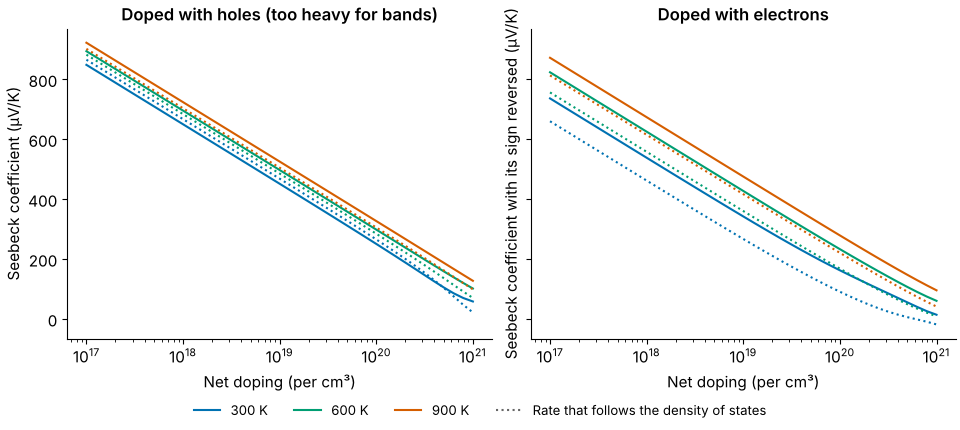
The Seebeck coefficient of Cs3ReS3F (S6) from its bands alone, for grains side by side. Solid lines give every carrier the same time between collisions, and dotted ones a rate of scattering in proportion to the density of states. Where the carriers are too heavy for bands, the values are only formal.

With holes, which are too heavy for band transport, so that these are formal values, BoltzTraP2's sums give the following, with S in μV/K:

| T (K) | Net doping per cm³ | Fermi level into the band (eV) | S xx | S yy | S zz | Mean S | Mean S in the second model | σ/τ (S/(m s)) |
| --- | --- | --- | --- | --- | --- | --- | --- | --- |
| 300 | 10¹⁷ | −0.213 | +857 | +848 | +859 | +849 | +866 | 7.27×10¹⁴ |
| 300 | 3×10¹⁷ | −0.185 | +762 | +754 | +765 | +754 | +771 | 2.18×10¹⁵ |
| 300 | 10¹⁸ | −0.154 | +658 | +650 | +661 | +650 | +668 | 7.27×10¹⁵ |
| 300 | 3×10¹⁸ | −0.125 | +564 | +555 | +566 | +556 | +573 | 2.18×10¹⁶ |
| 300 | 10¹⁹ | −0.094 | +460 | +451 | +463 | +452 | +469 | 7.26×10¹⁶ |
| 300 | 3×10¹⁹ | −0.065 | +365 | +356 | +368 | +356 | +373 | 2.17×10¹⁷ |
| 300 | 10²⁰ | −0.030 | +260 | +250 | +266 | +251 | +266 | 7.19×10¹⁷ |
| 300 | 3×10²⁰ | +0.008 | +162 | +150 | +177 | +151 | +160 | 2.10×10¹⁸ |
| 300 | 10²¹ | +0.086 | +75 | +55 | +113 | +58 | +22 | 6.00×10¹⁸ |
| 600 | 10¹⁷ | −0.456 | +910 | +892 | +939 | +894 | +883 | 6.20×10¹⁴ |
| 600 | 3×10¹⁷ | −0.399 | +816 | +797 | +844 | +800 | +788 | 1.86×10¹⁵ |
| 600 | 10¹⁸ | −0.337 | +712 | +694 | +741 | +696 | +684 | 6.20×10¹⁵ |
| 600 | 3×10¹⁸ | −0.280 | +617 | +599 | +646 | +601 | +590 | 1.86×10¹⁶ |
| 600 | 10¹⁹ | −0.217 | +513 | +495 | +542 | +498 | +486 | 6.19×10¹⁶ |
| 600 | 3×10¹⁹ | −0.159 | +419 | +400 | +448 | +403 | +390 | 1.85×10¹⁷ |
| 600 | 10²⁰ | −0.094 | +315 | +296 | +345 | +299 | +285 | 6.11×10¹⁷ |
| 600 | 3×10²⁰ | −0.028 | +220 | +200 | +251 | +203 | +185 | 1.77×10¹⁸ |
| 600 | 10²¹ | +0.068 | +119 | +99 | +148 | +102 | +70 | 5.13×10¹⁸ |
| 900 | 10¹⁷ | −0.715 | +936 | +920 | +961 | +923 | +902 | 5.11×10¹⁴ |
| 900 | 3×10¹⁷ | −0.630 | +842 | +826 | +866 | +828 | +808 | 1.53×10¹⁵ |
| 900 | 10¹⁸ | −0.537 | +738 | +722 | +763 | +724 | +704 | 5.10×10¹⁵ |
| 900 | 3×10¹⁸ | −0.451 | +643 | +627 | +668 | +630 | +609 | 1.53×10¹⁶ |
| 900 | 10¹⁹ | −0.358 | +540 | +523 | +564 | +526 | +505 | 5.10×10¹⁶ |
| 900 | 3×10¹⁹ | −0.272 | +445 | +429 | +469 | +431 | +410 | 1.52×10¹⁷ |
| 900 | 10²⁰ | −0.176 | +341 | +325 | +365 | +327 | +306 | 5.02×10¹⁷ |
| 900 | 3×10²⁰ | −0.082 | +245 | +229 | +269 | +232 | +208 | 1.45×10¹⁸ |
| 900 | 10²¹ | +0.039 | +139 | +125 | +159 | +128 | +99 | 4.24×10¹⁸ |

With four different tenths of the k-points left out of the fit, the mean S at 300 K and 10¹⁹ holes per cm³ is +452.1, +451.7, +451.5 and +451.9.

With electrons, BoltzTraP2's sums give the following, with S in μV/K:

| T (K) | Net doping per cm³ | Fermi level into the band (eV) | S xx | S yy | S zz | Mean S | Mean S in the second model | σ/τ (S/(m s)) |
| --- | --- | --- | --- | --- | --- | --- | --- | --- |
| 300 | 10¹⁷ | −0.155 | −728 | −742 | −736 | −737 | −660 | 2.21×10¹⁵ |
| 300 | 3×10¹⁷ | −0.126 | −633 | −648 | −642 | −642 | −566 | 6.62×10¹⁵ |
| 300 | 10¹⁸ | −0.095 | −530 | −544 | −538 | −539 | −462 | 2.20×10¹⁶ |
| 300 | 3×10¹⁸ | −0.066 | −435 | −450 | −444 | −444 | −368 | 6.60×10¹⁶ |
| 300 | 10¹⁹ | −0.034 | −333 | −349 | −342 | −343 | −267 | 2.19×10¹⁷ |
| 300 | 3×10¹⁹ | −0.002 | −242 | −261 | −252 | −253 | −179 | 6.46×10¹⁷ |
| 300 | 10²⁰ | +0.041 | −148 | −176 | −161 | −163 | −91 | 2.04×10¹⁸ |
| 300 | 3×10²⁰ | +0.091 | −66 | −112 | −85 | −89 | −27 | 5.10×10¹⁸ |
| 300 | 10²¹ | +0.173 | −21 | −25 | +5 | −14 | +18 | 8.87×10¹⁸ |
| 600 | 10¹⁷ | −0.381 | −813 | −836 | −818 | −824 | −757 | 1.46×10¹⁵ |
| 600 | 3×10¹⁷ | −0.324 | −718 | −742 | −724 | −729 | −662 | 4.38×10¹⁵ |
| 600 | 10¹⁸ | −0.262 | −615 | −638 | −620 | −626 | −558 | 1.46×10¹⁶ |
| 600 | 3×10¹⁸ | −0.205 | −520 | −543 | −525 | −531 | −464 | 4.37×10¹⁶ |
| 600 | 10¹⁹ | −0.142 | −417 | −440 | −422 | −428 | −361 | 1.45×10¹⁷ |
| 600 | 3×10¹⁹ | −0.084 | −323 | −346 | −328 | −334 | −267 | 4.27×10¹⁷ |
| 600 | 10²⁰ | −0.016 | −223 | −245 | −227 | −233 | −168 | 1.35×10¹⁸ |
| 600 | 3×10²⁰ | +0.054 | −138 | −156 | −137 | −145 | −84 | 3.49×10¹⁸ |
| 600 | 10²¹ | +0.154 | −77 | −54 | −46 | −61 | −9 | 7.41×10¹⁸ |
| 900 | 10¹⁷ | −0.636 | −872 | −879 | −863 | −872 | −814 | 9.69×10¹⁴ |
| 900 | 3×10¹⁷ | −0.551 | −778 | −785 | −768 | −778 | −719 | 2.91×10¹⁵ |
| 900 | 10¹⁸ | −0.458 | −674 | −681 | −665 | −674 | −615 | 9.68×10¹⁵ |
| 900 | 3×10¹⁸ | −0.373 | −579 | −586 | −570 | −579 | −521 | 2.90×10¹⁶ |
| 900 | 10¹⁹ | −0.279 | −476 | −483 | −466 | −476 | −417 | 9.64×10¹⁶ |
| 900 | 3×10¹⁹ | −0.193 | −382 | −388 | −372 | −382 | −323 | 2.86×10¹⁷ |
| 900 | 10²⁰ | −0.096 | −281 | −285 | −269 | −279 | −221 | 9.16×10¹⁷ |
| 900 | 3×10²⁰ | −0.001 | −193 | −193 | −177 | −188 | −131 | 2.47×10¹⁸ |
| 900 | 10²¹ | +0.121 | −113 | −95 | −81 | −96 | −41 | 5.95×10¹⁸ |

With four different tenths of the k-points left out of the fit, the mean S at 300 K and 10¹⁹ electrons per cm³ is −342.7, −341.1, −346.5 and −343.3.

### Limits

The error bar on a Seebeck coefficient from the bands alone is its largest change when a tenth of the k-points is left out of the fit. That covers the sampling alone, and not the functional or the model. Spin–orbit coupling is left out of S6, though heavy elements make up much of a band edge in the run that relaxed the cell, so that side's mass is uncertain. No power factor is given for holes. The holes' conductivity mass is over 3 electron masses, so they would go only about an atomic spacing between collisions, and band transport doesn't describe them. No power factor is given for electrons. It would need the static permittivity and the elastic constants of this cell from DFT. The holes are so heavy that they may hop, and the Seebeck coefficient of a band then doesn't apply. The bands are taken as rigid, and as they are at 0 K. Whether the crystal can be doped so far, or survives these temperatures, isn't decided here.
